# Simulated properties of Zr2Ti2Mn3Fe2Sn3F44, polymorph F3

The nominal charges in Zr2Ti2Mn3Fe2Sn3F44 are Zr +4, Ti +4, Mn +4, Fe +2, Sn +4 and F -1. A structure search gave the polymorphs and their orderings their names. “The learned potential” is the interatomic potential of that search. Our DFT code, like VASP, is a plane-wave DFT code. r²SCAN+EpsX is a hybrid whose share of exact exchange is set by the crystal's calculated ε∞. These logs supplement a report on the compound, whose other calculations supply the inputs that aren't derived here.

F3-4′, an ordering of polymorph F3, as relaxed in r²SCAN+rVV10 with no U, in fractional coordinates:
P1; a 5.287, b 9.695, c 14.837, α 95.9, β 99.4, γ 99.4
Zr 0.650 0.364 0.124
Zr 0.567 0.788 0.178
Ti 0.839 0.761 0.685
Ti 0.843 0.214 0.800
Mn 0.091 0.026 0.497
Mn 0.130 0.532 0.971
Mn 0.254 0.514 0.316
Fe 0.807 0.527 0.481
Fe 0.080 0.063 0.110
Sn 0.564 0.149 0.334
Sn 0.670 0.799 0.925
Sn 0.322 0.388 0.647
F 0.016 0.302 0.698
F 0.769 0.983 0.147
F 0.134 0.158 0.839
F 0.226 0.129 0.246
F 0.695 0.826 0.796
F 0.994 0.460 0.209
F 0.008 0.414 0.865
F 0.894 0.135 0.418
F 0.911 0.225 0.091
F 0.645 0.340 0.406
F 0.679 0.067 0.722
F 0.601 0.451 0.576
F 0.743 0.220 0.239
F 0.836 0.452 0.023
F 0.687 0.190 0.894
F 0.564 0.323 0.743
F 0.360 0.075 0.423
F 0.450 0.391 0.230
F 0.279 0.205 0.569
F 0.346 0.397 0.027
F 0.074 0.434 0.542
F 0.394 0.170 0.086
F 0.540 0.765 0.616
F 0.632 0.579 0.153
F 0.398 0.902 0.932
F 0.979 0.588 0.391
F 0.888 0.608 0.733
F 0.905 0.798 0.248
F 0.941 0.972 0.982
F 0.504 0.590 0.426
F 0.936 0.682 0.916
F 0.945 0.876 0.424
F 0.364 0.568 0.717
F 0.858 0.016 0.566
F 0.364 0.681 0.268
F 0.713 0.759 0.055
F 0.410 0.617 0.909
F 0.104 0.899 0.719
F 0.165 0.358 0.362
F 0.556 0.948 0.291
F 0.946 0.688 0.573
F 0.267 0.910 0.130
F 0.300 0.946 0.563
F 0.236 0.659 0.075
Zr has 8 F at 1.89–2.35 Å; Ti has 5 or 6 F at 1.74–2.08 Å, not counting any longer bonds; Mn has 4 or 6 F at 1.70–2.08 Å (uncounted ones from 2.13); Fe has 6 F at 1.84–2.04 Å; Sn has 6 F at 1.89–2.03 Å.
By those neighbours, the Zr polyhedra share corners with one another and form isolated groups; no two Ti share an anion; no two Mn share an anion; no two Fe share an anion; no two Sn share an anion. All the bonds between cations and anions together form a three-dimensional network.

A calculation below may use another cell or other axes, or relax the structure again.

## Magnetism of Zr2Ti2Mn3Fe2Sn3F44, polymorph F3

These runs look for the magnetic ground state. They fix a Hubbard U, try several fillings of the open shells, and go on to compare spin orders where there are any to compare.

Starting structure, polymorph F3 (state F3-1), as r²SCAN+rVV10 relaxed it
atoms  volume (Å³ an atom)
56     13.084

Our DFT code, linear response in r²SCAN+U, polymorph F3, in a first state, with U in = Fe 4.0 eV, Mn 4.0 eV, cell repeated 1×1×1
Crystal: 56 atoms, lattice volume = 732.682 Å³
Mn (atom 46 and its equivalents): n₀ = 4.7438, χ₀ = -0.2838 eV⁻¹, χ = -0.1085 eV⁻¹, U = 5.693 eV
Mn (atom 47 and its equivalents): n₀ = 4.7717, χ₀ = -0.1415 eV⁻¹, χ = -0.0834 eV⁻¹, U = 4.929 eV
Mn (atom 48 and its equivalents): n₀ = 4.8073, χ₀ = -0.1416 eV⁻¹, χ = -0.0819 eV⁻¹, U = 5.147 eV
Fe (atom 49 and its equivalents): n₀ = 5.5344, χ₀ = -0.1324 eV⁻¹, χ = -0.0872 eV⁻¹, U = 3.914 eV
Fe (atom 50 and its equivalents): n₀ = 5.5258, χ₀ = -0.1286 eV⁻¹, χ = -0.0863 eV⁻¹, U = 3.808 eV

Our DFT code, linear response in r²SCAN+U, polymorph F3, in the lowest state of the search below, with U in = Fe 3.86 eV, Mn 5.26 eV, cell repeated 1×1×1
Crystal: 56 atoms, lattice volume = 732.682 Å³
Mn (atom 46 and its equivalents): n₀ = 4.7163, χ₀ = -0.2711 eV⁻¹, χ = -0.1058 eV⁻¹, U = 5.761 eV
Mn (atom 47 and its equivalents): n₀ = 4.7442, χ₀ = -0.1338 eV⁻¹, χ = -0.0805 eV⁻¹, U = 4.952 eV
Mn (atom 48 and its equivalents): n₀ = 4.7814, χ₀ = -0.1356 eV⁻¹, χ = -0.0793 eV⁻¹, U = 5.231 eV
Fe (atom 49 and its equivalents): n₀ = 5.5386, χ₀ = -0.1338 eV⁻¹, χ = -0.0877 eV⁻¹, U = 3.926 eV
Fe (atom 50 and its equivalents): n₀ = 5.5300, χ₀ = -0.1300 eV⁻¹, χ = -0.0868 eV⁻¹, U = 3.824 eV

U by element, polymorph F3. The U used comes from the state before the last search, as the mean over that element's sites, and the last column is how far it moves when recalculated in that search's lowest state
element  U used (eV)  from             change (eV)
Fe       3.86         linear response  0.02
Mn       5.26         linear response  0.05

Occupation-matrix control in r²SCAN+U, polymorph F3, Mn with 3 electrons on one of the cell's three Mn ions, over which the whole cell's energy is shared, while the others start as they last ended: 12 of 12 starts converged, and the lowest 10 end within 1 meV an ion of each other
above lowest (eV an ion)  gap (eV)  moments (μB)
0.0000                    2.72      F |m| 0.00 to 0.16 Mn |m| 2.54 to 3.36 Fe +4.05,+4.10

Occupation-matrix control in r²SCAN+U, polymorph F3, Mn with 4 electrons on two of the cell's three Mn ions, over which the whole cell's energy is shared, while the others start as they last ended: 9 of 9 starts converged (the shell has 5 high-spin fillings), and the lowest 9 are listed
start                     above lowest (eV an ion)  gap (eV)  moments (μB)
↑ z2 xz yz xy, ↓ none     0.0000                    2.72      F |m| 0.00 to 0.16 Mn |m| 2.54 to 3.36 Fe +4.05,+4.10
↑ z2 yz x2-y2 xy, ↓ none  0.0000                    2.72      F |m| 0.00 to 0.16 Mn |m| 2.54 to 3.36 Fe +4.05,+4.10
↑ z2 xz x2-y2 xy, ↓ none  0.0000                    2.72      F |m| 0.00 to 0.16 Mn |m| 2.54 to 3.36 Fe +4.05,+4.10
↑ xz yz x2-y2 xy, ↓ none  0.7451                    0.68      F |m| 0.00 to 0.16 Mn |m| 2.54 to 3.32 Fe +4.05,+4.10
↑ xz yz xy, ↓ yz          1.3178                    3.55      F |m| 0.00 to 0.11 Mn |m| 1.59 to 2.54 Fe +4.05,+4.10
↑ xz xy, ↓ xz xy          1.7928                    3.47      F |m| 0.00 to 0.12 Mn |m| 0.00 to 2.54 Fe +4.05,+4.10
↑ yz xy, ↓ yz xy          1.7932                    3.47      F |m| 0.00 to 0.12 Mn |m| 0.00 to 2.54 Fe +4.05,+4.10
↑ z2 xz yz x2-y2, ↓ none  2.0612                    0.10      F |m| 0.00 to 0.16 Mn |m| 2.54 to 3.39 Fe +4.05,+4.10
↑ xz yz xy, ↓ xy          2.3252                    1.93      F |m| 0.00 to 0.11 Mn |m| 1.63 to 2.54 Fe +4.06,+4.10

Occupation-matrix control in r²SCAN+U, polymorph F3, Fe with 6 electrons: 9 of 9 starts converged (the shell has 5 high-spin fillings), and the lowest 9 are listed
start                         above lowest (eV an ion)  gap (eV)  moments (μB)
↑ z2 xz yz x2-y2 xy, ↓ xy     0.0000                    2.72      F |m| 0.00 to 0.16 Mn |m| 2.54 to 3.36 Fe +4.05,+4.10
↑ z2 xz yz x2-y2 xy, ↓ yz     0.0000                    2.72      F |m| 0.00 to 0.16 Mn |m| 2.54 to 3.36 Fe +4.05,+4.10
↑ z2 xz yz x2-y2 xy, ↓ xz     0.0000                    2.73      F |m| 0.00 to 0.16 Mn |m| 2.54 to 3.36 Fe +4.06,+4.10
↑ z2 xz yz x2-y2 xy, ↓ x2-y2  0.0000                    2.72      F |m| 0.00 to 0.16 Mn |m| 2.54 to 3.36 Fe +4.05,+4.10
↑ z2 xz yz x2-y2 xy, ↓ z2     0.0000                    2.72      F |m| 0.00 to 0.16 Mn |m| 2.54 to 3.36 Fe +4.05,+4.10
↑ xz yz xy, ↓ xz yz xy        2.2097                    2.73      Mn |m| 2.54 to 3.36 Fe -0.86,-0.88
↑ xz yz x2-y2 xy, ↓ yz xy     2.6260                    2.56      Mn |m| 2.54 to 3.36 Fe +0.90,+0.88
↑ yz x2-y2 xy, ↓ yz x2-y2 xy  2.6294                    2.58      Mn |m| 2.54 to 3.36 Fe -0.84,-0.87
↑ xz yz x2-y2 xy, ↓ xz xy     2.6676                    2.35      Mn |m| 2.54 to 3.36 Fe +0.91,+0.88

U-ramping in r²SCAN+U, polymorph F3
share of U  E (eV)        gap (eV)
0           -87870.40725  1.282
0.1         -87869.42097  1.51
0.2         -87868.44794  1.698
0.4         -87866.54147  2.035
0.6         -87864.68771  2.316
0.8         -87862.88683  2.545
1           -87861.13931  2.721

The routes to the ground state at that U, polymorph F3. Each is named for its start, which the run is free to leave. The fillings tried have the nominal charge's count of electrons, or one within an electron of it. Where none of them beat the state that the search began with, an element's lowest filling is that state's
route                          E (eV)        gap (eV)  moments (μB)
lowest of all                  -87861.18124  2.767     F |m| 0.00 to 0.11 Mn -2.54,-3.36,-3.23 Fe +4.05,+4.10
each element's lowest filling  -87861.13933  2.722     F |m| 0.00 to 0.16 Mn +2.54,+3.36,+3.24 Fe +4.05,+4.10
Our code's search              -87861.18124  2.767     F |m| 0.00 to 0.11 Mn -2.54,-3.36,-3.23 Fe +4.05,+4.10
U-ramping                      -87861.13931  2.721     F |m| 0.00 to 0.16 Mn +2.54,+3.36,+3.24 Fe +4.05,+4.10

The state that goes on, after relaxation of the cell and atoms in r²SCAN+U+D4, polymorph F3
state      atoms  volume (Å³ an atom)  space group  E (eV)        gap (eV)  moments (μB)
filling 1  56     13.329               P1           -87863.97428  2.464     F |m| 0.00 to 0.15 Mn +2.60,+3.40,+3.29 Fe +4.07,+4.11

The primitive cell to which the supercells and wavevectors below refer, and its spins, polymorph F3
a =   5.2993  -0.0030   0.0104  (Å; length 5.299)
b =  -1.5747   9.6126   0.0093  (Å; length 9.741)
c =  -2.4525  -1.8422  14.6469  (Å; length 14.965)
element  fractional position   moment (μB)
Mn       0.0985 0.0266 0.4952  +2.60
Mn       0.0757 0.0731 0.1105  +3.40
Mn       0.2530 0.5197 0.3177  +3.29
Fe       0.8091 0.5264 0.4824  +4.07
Fe       0.1276 0.5332 0.9722  +4.11

Collinear spin orders in r²SCAN+U, polymorph F3: the lowest 14 of 38, each against parallel spins in its own supercell (rows of the matrix on the primitive cell)
supercell    spins       above parallel (meV a primitive cell)  gap (eV)
100/010/002  uddudduudu  -40.421                                2.43
100/010/001  udduu       -40.406                                2.43
100/010/001  uuudd       -40.251                                2.43
100/011/002  uddudduudu  -40.236                                2.45
100/020/001  udduuduudd  -40.209                                2.45
101/010/002  uuududdudd  -40.181                                2.50
101/011/002  uuduuuddud  -40.098                                2.47
100/020/001  uuduuddudd  -39.805                                2.45
101/011/002  uuududdudd  -39.783                                2.50
101/010/002  udududuudd  -39.422                                2.50
100/010/001  uddud       -39.262                                2.44
100/020/001  uuududddud  -39.249                                2.45
100/010/001  uuduu       -39.217                                2.44
100/010/001  ududu       -39.066                                2.44

The order that is called the lowest from here on, polymorph F3
uddudduudu in 100/010/002

Our DFT code, HSE06, polymorph F3, the lowest order, run in supercell 100/010/002
Crystal: 112 atoms, lattice volume = 1492.815 Å³
Magnetization: 0.0000 μB (475.0000 up, 475.0000 down)
Absolute magnetization: 43.2544 μB (∫|ρ↑−ρ↓|, with the PAW one-centre terms)
E sigma→0 (E₀):  -175406.404864 eV

Our DFT code, HSE06, polymorph F3, a rival (udduu in 100/010/001), run in supercell 100/010/002
Crystal: 112 atoms, lattice volume = 1492.815 Å³
Magnetization: 10.0000 μB (480.0000 up, 470.0000 down)
Absolute magnetization: 43.2575 μB (∫|ρ↑−ρ↓|, with the PAW one-centre terms)
E sigma→0 (E₀):  -175406.404832 eV

That rival above the lowest order, polymorph F3. It is the closest among the orders that fit one supercell with the lowest, kept their moments before the hybrid and differ from it in the fitted pairs' alignments. The hybrid's difference is rounded to a hundredth of a meV
functional  meV a primitive cell
r²SCAN+U    0.015
HSE06       0.020

Classical Monte Carlo on the fitted couplings, without anisotropy, polymorph F3. Those that aren't determined keep the damped fit's own values. The order parameter m is the root of the spins' share in their strongest wavevector, and the other columns are the largest cell's. χ is from the net moment's mean square with nothing subtracted, so in a cell with a net moment it grows with the cell
T (K)  m, 320 spins  m, 1200 spins  m, 3840 spins  C (k_B a spin)  χ (μB/T a spin)  net moment / saturation  wavevector
1.59   0.635         0.438          0.553          1.03            0.353            0.007                    0 0.5 0.167
2      0.557         0.454          0.418          1.14            0.327            0.007                    0 0.5 0.333
2.61   0.500         0.382          0.356          1.06            0.404            0.009                    0 0.5 0.333
3.46   0.413         0.334          0.298          0.84            0.465            0.012                    0 0.5 0.333
4.59   0.397         0.297          0.216          0.72            0.557            0.015                    0 0.5 0.5
5.68   0.377         0.289          0.223          0.65            0.325            0.012                    0 0.5 0.167
7.54   0.378         0.253          0.174          0.55            0.347            0.015                    0 0.375 0.833

Peaks in that Monte Carlo, polymorph F3
spins  peak of m's variance (K)  maximum of smoothed C (K)  its height (k_B a spin)
320    2.39                      1.83                       1.24
1200   2.16                      1.97                       1.21
3840   3.4                       1.83                       1.22
peak of m's variance for 8 sets of couplings drawn from the fit's errors, each cooled through half as many temperatures, 320 spins (K): 4.52, 4.25, 6.94, 2.79, 1.84, 2.09, 7.95, 2.91
their standard deviation (K): 2.25
m at the lowest temperature (1.59 K), from the smallest cell to the largest: 0.635, 0.438, 0.553
the largest cell's strongest wavevector at the 12 temperatures below the peak: 0 0.5 0.167 at 6; 0 0.5 0.333 at 5; 0 0.5 0 at 1
its highest m there: 0.553, too low to establish an order with one wavevector

The lowest order after its own relaxation in r²SCAN+U+D4, polymorph F3. A supercell has its own k-mesh, so this energy doesn't compare with the primitive cell's
state         atoms  volume (Å³ an atom)  space group  E (eV)        gap (eV)  moments (μB)
lowest order  112    13.321               P1           -175728.0327  2.482     F |m| 0.00 to 0.10 Mn +2.60,-3.40,-3.27,-2.60,+3.40,+3.27 Fe +4.06,-4.11,-4.06,+4.11



Our DFT code, the lowest of the runs with spin–orbit coupling, polymorph F3. Fully relativistic potentials give this energy a zero of its own.
r²SCAN+U gives a shell that isn't half full too little orbital moment, in an f shell by several times, so its orbital and total moments here are unreliable
Magnetization: |M| = 0.0000 μB,  M = (-0.0000, -0.0000, +0.0000) μB
E sigma→0 (E₀):  -175622.517363 eV
--- Hubbard shell moments (per corrected site; Tr N in electrons; μ in μ_B) ---
  shell 0 (Mn): Tr N=4.7117  μ_S=(+0.4271, -1.0784, -2.8307)  μ_L=(-0.0021, +0.0057, +0.0154)  μ=(+0.4250, -1.0727, -2.8154)
  shell 1 (Mn): Tr N=4.7357  μ_S=(-0.5459, +1.3784, +3.6185)  μ_L=(-0.0008, -0.0083, -0.0289)  μ=(-0.5467, +1.3701, +3.5896)
  shell 2 (Mn): Tr N=4.7753  μ_S=(-0.5458, +1.3778, +3.6165)  μ_L=(+0.0078, -0.0083, -0.0160)  μ=(-0.5380, +1.3695, +3.6005)
  shell 3 (Fe): Tr N=5.5417  μ_S=(+0.6112, -1.5435, -4.0517)  μ_L=(+0.0009, -0.0039, -0.0072)  μ=(+0.6121, -1.5473, -4.0589)
  shell 4 (Fe): Tr N=5.5264  μ_S=(-0.6135, +1.5492, +4.0665)  μ_L=(-0.0012, +0.0021, +0.0063)  μ=(-0.6148, +1.5513, +4.0728)
  (the other shells' lines are left out)

Our DFT code, high-frequency dielectric tensor by linear response in HSE06, polymorph F3, and the hybrid's share of exact exchange
  2.338    0.018    0.018
  0.018    2.332    0.003
  0.018    0.003    2.327
3 / trace = 3 / 6.997 = 0.429

On the structure relaxed in r2SCAN+EpsX+D4, polymorph F3 (112 atoms, P1, 12.955 Å³ an atom). The gaps are between the points of a coarse k-mesh, and so are upper limits
method and order                E (eV)         gap (eV)  net moment (μB)  moments (μB)
r2SCAN+EpsX+D4, lowest order    -175652.27545  7.804     0.0              Mn +2.47,-3.34,-3.22,-2.47,+3.34,+3.22 Fe +4.19,-4.24,-4.19,+4.24
r2SCAN+EpsX+D4, parallel spins  -175652.19611  7.576     42.0             F |m| 0.00 to 0.15 Mn +2.47,+3.34,+3.23,+2.47,+3.34,+3.23 Fe +4.20,+4.24,+4.20,+4.24
HSE06+D4, lowest order          -175417.29294  3.744     0.0              Mn +2.34,-3.26,-3.14,-2.34,+3.26,+3.14 Fe +4.03,-4.09,-4.03,+4.09

The lowest order's own cell after that relaxation, and its moments over 0.3 μB, polymorph F3
a =   5.2598   0.0004  -0.0090  (Å; length 5.260)
b =  -1.5569   9.4892  -0.0196  (Å; length 9.616)
c =   0.2821  -3.7458  29.0782  (Å; length 29.320)
element  fractional position   moment (μB)
Mn       0.8569 0.0274 0.2469  +2.47
Mn       0.0134 0.0716 0.0559  -3.34
Mn       0.0921 0.5179 0.1588  -3.22
Fe       0.5704 0.5296 0.2414  +4.19
Fe       0.6322 0.5305 0.4864  -4.24
Mn       0.3569 0.0274 0.7469  -2.47
Mn       0.5134 0.0716 0.5559  +3.34
Mn       0.5921 0.5179 0.6589  +3.22
Fe       0.0704 0.5296 0.7414  -4.19
Fe       0.1322 0.5305 0.9864  +4.24

### Limits

An order is the lowest only among the collinear ones that were tried, and on the one state of the open shells that they started from. Any temperature is for classical spins with fitted couplings. For an open f shell that isn't half filled, those leave out the shell's large anisotropy, and the temperature is no prediction.

## Charges and bonding of Zr2Ti2Mn3Fe2Sn3F44 in polymorph F3

Values are for ordering F3-4 (P1) alone. It stands for 100% of this polymorph's weight at 300 K, which includes any orderings that have no DFT of their own.

Bader's analysis divides space at the surfaces across which the electron density has no gradient, so that each nucleus has a basin. The basins were found in the density of all electrons, rebuilt from the projector-augmented waves, with the weights of Yu and Trinkle in critic2. The smooth valence density was then added up in them, since a grid can't resolve the cusps at the nuclei.

The cell has 56 atoms, and these vectors in Å, which fix the axes x, y and z and all fractional coordinates: a₁ = (5.2812, -0.0220, -0.0425); a₂ = (-1.5457, 9.5663, -0.0062); a₃ = (-2.2157, -1.8429, 14.5046). The density is that of r²SCAN+rVV10 in VASP at 600 eV, on a 4×2×2 mesh of k-points, and is tabulated on a grid of 90×162×250 points. A Hubbard U − J of 4 eV on the d shell of Mn and 4 eV on the d shell of Fe is added, as calculated in VASP for this composition, chosen within the range tried to match half of HSE06's gap, and the structure is kept as it was relaxed, without a U and with the relaxation's own spins. The spins are parallel, as in the relaxation, which need not be the lowest order.

```
       N       E                     dE             d eps       ncg     rms          rms(c)
DAV:   1     0.145705465625E+05    0.14571E+05   -0.19099E+05 27560   0.662E+03
DAV:   2     0.545766927505E+04   -0.91129E+04   -0.80013E+04 17752   0.182E+03
DAV:   3     0.972867159413E+03   -0.44848E+04   -0.41645E+04 23536   0.886E+02
DAV:   4    -0.343452987643E+03   -0.13163E+04   -0.11870E+04 28144   0.607E+02
DAV:   5    -0.652555697842E+03   -0.30910E+03   -0.29298E+03 28096   0.450E+02
DAV:   6    -0.739687839768E+03   -0.87132E+02   -0.83702E+02 28800   0.240E+02    0.703E+01
DAV:   7    -0.525390476363E+03    0.21430E+03   -0.40909E+02 28152   0.186E+02    0.472E+01
DAV:   8    -0.516657806563E+03    0.87327E+01   -0.12507E+02 28656   0.116E+02    0.387E+01
DAV:   9    -0.513948217508E+03    0.27096E+01   -0.53618E+01 28760   0.827E+01    0.270E+01
DAV:  10    -0.515976543408E+03   -0.20283E+01   -0.24040E+01 28704   0.543E+01    0.203E+01
DAV:  11    -0.517024207125E+03   -0.10477E+01   -0.12388E+01 28800   0.348E+01    0.130E+01
DAV:  12    -0.517564627840E+03   -0.54042E+00   -0.48640E+00 26680   0.270E+01    0.468E+00
DAV:  13    -0.517689978289E+03   -0.12535E+00   -0.18342E+00 28696   0.127E+01    0.362E+00
DAV:  14    -0.517722115664E+03   -0.32137E-01   -0.41471E-01 28416   0.647E+00    0.246E+00
DAV:  15    -0.517692182001E+03    0.29934E-01   -0.18568E-01 27584   0.616E+00    0.135E+00
DAV:  16    -0.517696896807E+03   -0.47148E-02   -0.98406E-02 28384   0.292E+00    0.995E-01
DAV:  17    -0.517698585140E+03   -0.16883E-02   -0.25194E-02 28776   0.146E+00    0.675E-01
DAV:  18    -0.517696571034E+03    0.20141E-02   -0.16094E-02 26776   0.183E+00    0.229E-01
DAV:  19    -0.517697175107E+03   -0.60407E-03   -0.80952E-03 28336   0.835E-01    0.135E-01
DAV:  20    -0.517697238293E+03   -0.63186E-04   -0.20788E-03 28496   0.454E-01    0.128E-01
DAV:  21    -0.517697118839E+03    0.11945E-03   -0.70824E-04 24728   0.328E-01    0.468E-02
DAV:  22    -0.517697088186E+03    0.30653E-04   -0.42831E-04 26496   0.221E-01    0.479E-02
DAV:  23    -0.517697015302E+03    0.72885E-04   -0.76695E-05 15312   0.176E-01    0.298E-02
DAV:  24    -0.517696978204E+03    0.37098E-04   -0.79603E-05 15312   0.117E-01    0.146E-02
DAV:  25    -0.517696953353E+03    0.24851E-04   -0.19864E-05 11872   0.126E-01    0.235E-02
DAV:  26    -0.517696961961E+03   -0.86083E-05   -0.18190E-04 18592   0.957E-02    0.187E-02
DAV:  27    -0.517696967713E+03   -0.57513E-05   -0.58891E-05 13680   0.775E-02
   1 F= -.51769697E+03 E0= -.51769697E+03  d E =-.210684E-79  mag=    21.0000
```

This is critic2's table, with the atoms in order of atomic number. Volumes are in bohr³, each of 0.14818 Å³. The last column has the valence electrons in each basin, and the columns cp, ncp and mult, which label the sites, aren't used. Nor are Pop and Lap, the sums of the whole density and its Laplacian, which the cusps spoil.

```
* Integrated atomic properties
# Integrable properties 1 to 4
# Id   cp   ncp   Name  Z   mult     Volume            Pop             Lap          electrons
  1    1    1      F    9   --   9.97884465E+01  9.70945020E+00  1.84272583E-01  7.73892287E+00
  2    2    2      F    9   --   8.11438704E+01  9.70804566E+00  6.70664423E+00  7.73410948E+00
  3    3    3      F    9   --   1.20515342E+02  9.54907328E+00  3.47999137E-03  7.57506208E+00
  4    4    4      F    9   --   8.85056050E+01  9.70359736E+00  3.96340176E-02  7.72652539E+00
  5    5    5      F    9   --   9.75715115E+01  9.73377696E+00 -8.17544245E-01  7.71822837E+00
  6    6    6      F    9   --   8.51793531E+01  9.70906522E+00  9.51180043E-01  7.71677208E+00
  7    7    7      F    9   --   9.41143765E+01  9.71108305E+00 -6.19709602E-01  7.69076316E+00
  8    8    8      F    9   --   9.14871574E+01  9.70723238E+00  2.59013311E-01  7.71778131E+00
  9    9    9      F    9   --   9.12497189E+01  9.71225910E+00 -2.69898727E+00  7.73936264E+00
  10   10   10     F    9   --   8.57025707E+01  9.73670894E+00 -4.40656335E-01  7.73645269E+00
  11   11   11     F    9   --   1.07403103E+02  9.54734788E+00 -2.46713185E-01  7.57035777E+00
  12   12   12     F    9   --   9.40798976E+01  9.73168436E+00  5.80039760E-02  7.75374902E+00
  13   13   13     F    9   --   8.02469889E+01  9.70087304E+00 -4.39500581E-01  7.71950963E+00
  14   14   14     F    9   --   9.17800671E+01  9.74385713E+00  7.40522217E-02  7.72946353E+00
  15   15   15     F    9   --   1.15412256E+02  9.70396357E+00 -6.70170034E-01  7.58868384E+00
  16   16   16     F    9   --   1.03440516E+02  9.73635365E+00  2.08511511E-01  7.73345052E+00
  17   17   17     F    9   --   1.00245055E+02  9.79378280E+00 -3.71280808E-01  7.71892204E+00
  18   18   18     F    9   --   8.61399945E+01  9.72847639E+00  9.76220908E-02  7.75546720E+00
  19   19   19     F    9   --   9.75866318E+01  9.73510544E+00 -3.37826907E-01  7.71198631E+00
  20   20   20     F    9   --   9.88851054E+01  9.70383209E+00 -1.96904750E-01  7.73884062E+00
  21   21   21     F    9   --   9.36924910E+01  9.75722783E+00  9.68714430E-01  7.73829427E+00
  22   22   22     F    9   --   9.34791846E+01  9.70548502E+00 -5.27484874E+00  7.72623875E+00
  23   23   23     F    9   --   1.05009313E+02  9.56038714E+00 -2.79544064E-02  7.56831208E+00
  24   24   24     F    9   --   7.97961299E+01  9.73762782E+00 -4.95478378E+00  7.74158721E+00
  25   25   25     F    9   --   1.19673131E+02  9.67902175E+00 -1.56077803E-01  7.68492798E+00
  26   26   26     F    9   --   1.05214196E+02  9.70310513E+00  5.04219095E-02  7.71870236E+00
  27   27   27     F    9   --   9.59989772E+01  9.58594235E+00  5.68120378E-01  7.59825441E+00
  28   28   28     F    9   --   1.05850240E+02  9.65332154E+00 -5.47735085E-02  7.65164446E+00
  29   29   29     F    9   --   9.71400876E+01  9.70853607E+00 -5.63221332E-01  7.72433761E+00
  30   30   30     F    9   --   1.03867767E+02  9.66590072E+00 -1.02217060E+00  7.70701964E+00
  31   31   31     F    9   --   9.30941998E+01  9.71797476E+00 -4.43536330E-02  7.73361795E+00
  32   32   32     F    9   --   1.11498745E+02  9.58219985E+00  5.51143884E-02  7.53761494E+00
  33   33   33     F    9   --   1.02717863E+02  9.70569026E+00  1.08497054E-01  7.69483864E+00
  34   34   34     F    9   --   1.07131198E+02  9.57141521E+00 -4.53407437E-01  7.55930517E+00
  35   35   35     F    9   --   9.93580264E+01  9.71737074E+00  1.65517763E-01  7.71986083E+00
  36   36   36     F    9   --   8.04370163E+01  9.73098274E+00  2.67918241E-01  7.74226442E+00
  37   37   37     F    9   --   1.00717636E+02  9.87193226E+00 -2.05516482E-02  7.72697044E+00
  38   38   38     F    9   --   1.17221139E+02  9.53313952E+00  7.21495981E-02  7.56962819E+00
  39   39   39     F    9   --   8.91202735E+01  9.61177061E+00 -1.12915843E-01  7.64096499E+00
  40   40   40     F    9   --   9.32505887E+01  9.69184024E+00  5.65595645E-02  7.72908623E+00
  41   41   41     F    9   --   9.36355146E+01  9.66013872E+00 -4.90169146E-02  7.70011401E+00
  42   42   42     F    9   --   8.88509214E+01  9.70159917E+00 -5.93229385E-03  7.74671170E+00
  43   43   43     F    9   --   1.01935192E+02  9.52051455E+00  1.29218213E-01  7.51026699E+00
  44   44   44     F    9   --   8.58081340E+01  9.78194957E+00 -8.56798768E-01  7.69876419E+00
  45   45   45     Ti   22  --   5.03860576E+01  1.97588141E+01  1.01901958E-01  9.53526413E+00
  46   46   46     Ti   22  --   4.68848607E+01  2.37147626E+01  6.27406455E-01  9.52090043E+00
  47   47   47     Mn   25  --   4.30415480E+01  2.28844837E+01  7.51214299E-01  1.27264023E+01
  48   48   48     Mn   25  --   5.03122921E+01  2.18508083E+01  6.69643805E-02  1.28616664E+01
  49   49   49     Mn   25  --   5.21594845E+01  2.51701499E+01 -2.91398401E-01  1.28966733E+01
  50   50   50     Fe   26  --   4.87370626E+01  2.39719440E+01 -9.72129256E-02  1.37895804E+01
  51   51   51     Fe   26  --   4.91542314E+01  2.27754175E+01 -3.38045012E-02  1.37839982E+01
  52   52   52     Zr   40  --   6.38305774E+01  4.84278861E+01  6.84894323E+00  9.06533831E+00
  53   53   53     Zr   40  --   6.36975409E+01  3.55250056E+01  1.00166151E+00  9.09133730E+00
  54   54   54     Sn   50  --   6.29348718E+01  4.54749745E+01 -7.48847944E-02  1.11296681E+01
  55   55   55     Sn   50  --   6.48808770E+01  4.55395487E+01  5.75058804E-01  1.11678036E+01
  56   56   56     Sn   50  --   6.35389280E+01  4.55854249E+01 -6.43951089E-02  1.11476338E+01
------------------------------------------------------------------------------------------------
  Sum                            4.93453386E+03  8.06939862E+02  3.57838759E-12  4.75000004E+02
```

critic2 took 11.4 s, reading the grids included, with 16 threads (Intel(R) Xeon(R) Processor).

The basins hold 475.000 of the cell's 475 valence electrons, and fill 731.22 of its 731.22 Å³. An atom's charge is the valence count that the calculation gives it, less the electrons N in its basin. Its radius is that of a sphere of the basin's volume.

The moments are sums of VASP's spin density in soft-edged spheres round the atoms, as large as can be without overlapping (radii F 0.77 Å, Mn 0.77 Å, Fe 0.83 Å). They miss the spin between the spheres, so they can lie below VASP's projected moments.

| Site | Atoms | Fractional position | Valence | N | Charge (e) | Volume (Å³) | Radius (Å) | Moment in a sphere (μB) |
| --- | --- | --- | --- | --- | --- | --- | --- | --- |
| Zr1 | 1 | 0.655 0.365 0.124 | 12 | 9.065 | +2.935 | 9.46 | 1.31 | +0.01 |
| Zr2 | 1 | 0.572 0.789 0.178 | 12 | 9.091 | +2.909 | 9.44 | 1.31 | 0.00 |
| Ti1 | 1 | 0.843 0.758 0.685 | 12 | 9.535 | +2.465 | 7.47 | 1.21 | 0.00 |
| Ti2 | 1 | 0.833 0.216 0.800 | 12 | 9.521 | +2.479 | 6.95 | 1.18 | 0.00 |
| Mn1 | 1 | 0.086 0.025 0.499 | 15 | 12.726 | +2.274 | 6.38 | 1.15 | +2.46 |
| Mn2 | 1 | 0.138 0.533 0.970 | 15 | 12.862 | +2.138 | 7.46 | 1.21 | +3.16 |
| Mn3 | 1 | 0.255 0.514 0.316 | 15 | 12.897 | +2.103 | 7.73 | 1.23 | +3.16 |
| Fe1 | 1 | 0.804 0.525 0.480 | 16 | 13.790 | +2.210 | 7.22 | 1.20 | +4.09 |
| Fe2 | 1 | 0.085 0.064 0.109 | 16 | 13.784 | +2.216 | 7.28 | 1.20 | +4.10 |
| Sn1 | 1 | 0.562 0.149 0.334 | 14 | 11.130 | +2.870 | 9.33 | 1.31 | 0.00 |
| Sn2 | 1 | 0.680 0.801 0.926 | 14 | 11.168 | +2.832 | 9.61 | 1.32 | 0.00 |
| Sn3 | 1 | 0.314 0.388 0.647 | 14 | 11.148 | +2.852 | 9.42 | 1.31 | 0.00 |
| F1 | 1 | 0.006 0.300 0.697 | 7 | 7.739 | -0.739 | 14.79 | 1.52 | 0.00 |
| F2 | 1 | 0.770 0.984 0.145 | 7 | 7.734 | -0.734 | 12.02 | 1.42 | +0.08 |
| F3 | 1 | 0.118 0.153 0.837 | 7 | 7.575 | -0.575 | 17.86 | 1.62 | 0.00 |
| F4 | 1 | 0.227 0.129 0.245 | 7 | 7.726 | -0.726 | 13.12 | 1.46 | +0.05 |
| F5 | 1 | 0.695 0.827 0.796 | 7 | 7.718 | -0.718 | 14.46 | 1.51 | 0.00 |
| F6 | 1 | 0.998 0.461 0.209 | 7 | 7.717 | -0.717 | 12.62 | 1.44 | +0.02 |
| F7 | 1 | 0.015 0.414 0.864 | 7 | 7.691 | -0.691 | 13.95 | 1.49 | 0.00 |
| F8 | 1 | 0.882 0.135 0.423 | 7 | 7.718 | -0.718 | 13.56 | 1.48 | 0.00 |
| F9 | 1 | 0.918 0.227 0.091 | 7 | 7.739 | -0.739 | 13.52 | 1.48 | +0.07 |
| F10 | 1 | 0.640 0.340 0.405 | 7 | 7.737 | -0.737 | 12.70 | 1.45 | +0.04 |
| F11 | 1 | 0.659 0.071 0.724 | 7 | 7.570 | -0.570 | 15.92 | 1.56 | 0.00 |
| F12 | 1 | 0.593 0.450 0.574 | 7 | 7.754 | -0.754 | 13.94 | 1.49 | +0.04 |
| F13 | 1 | 0.746 0.219 0.239 | 7 | 7.720 | -0.720 | 11.89 | 1.42 | 0.00 |
| F14 | 1 | 0.846 0.456 0.023 | 7 | 7.729 | -0.729 | 13.60 | 1.48 | +0.02 |
| F15 | 1 | 0.680 0.198 0.896 | 7 | 7.589 | -0.589 | 17.10 | 1.60 | 0.00 |
| F16 | 1 | 0.557 0.329 0.745 | 7 | 7.734 | -0.734 | 15.33 | 1.54 | 0.00 |
| F17 | 1 | 0.345 0.075 0.421 | 7 | 7.719 | -0.719 | 14.85 | 1.52 | +0.01 |
| F18 | 1 | 0.452 0.390 0.229 | 7 | 7.755 | -0.755 | 12.76 | 1.45 | +0.03 |
| F19 | 1 | 0.280 0.203 0.571 | 7 | 7.712 | -0.712 | 14.46 | 1.51 | 0.00 |
| F20 | 1 | 0.354 0.399 0.026 | 7 | 7.739 | -0.739 | 14.65 | 1.52 | +0.04 |
| F21 | 1 | 0.065 0.427 0.539 | 7 | 7.738 | -0.738 | 13.88 | 1.49 | +0.06 |
| F22 | 1 | 0.401 0.171 0.086 | 7 | 7.726 | -0.726 | 13.85 | 1.49 | +0.07 |
| F23 | 1 | 0.548 0.768 0.616 | 7 | 7.568 | -0.568 | 15.56 | 1.55 | 0.00 |
| F24 | 1 | 0.637 0.580 0.153 | 7 | 7.742 | -0.742 | 11.82 | 1.41 | 0.00 |
| F25 | 1 | 0.408 0.903 0.936 | 7 | 7.685 | -0.685 | 17.73 | 1.62 | 0.00 |
| F26 | 1 | 0.979 0.588 0.390 | 7 | 7.719 | -0.719 | 15.59 | 1.55 | +0.16 |
| F27 | 1 | 0.865 0.601 0.733 | 7 | 7.598 | -0.598 | 14.23 | 1.50 | 0.00 |
| F28 | 1 | 0.908 0.800 0.248 | 7 | 7.652 | -0.652 | 15.69 | 1.55 | 0.00 |
| F29 | 1 | 0.949 0.975 0.981 | 7 | 7.724 | -0.724 | 14.39 | 1.51 | +0.06 |
| F30 | 1 | 0.502 0.590 0.426 | 7 | 7.707 | -0.707 | 15.39 | 1.54 | +0.09 |
| F31 | 1 | 0.948 0.685 0.914 | 7 | 7.734 | -0.734 | 13.80 | 1.49 | +0.02 |
| F32 | 1 | 0.932 0.876 0.427 | 7 | 7.538 | -0.538 | 16.52 | 1.58 | +0.02 |
| F33 | 1 | 0.341 0.569 0.712 | 7 | 7.695 | -0.695 | 15.22 | 1.54 | 0.00 |
| F34 | 1 | 0.863 0.013 0.572 | 7 | 7.559 | -0.559 | 15.88 | 1.56 | +0.01 |
| F35 | 1 | 0.366 0.682 0.268 | 7 | 7.720 | -0.720 | 14.72 | 1.52 | +0.01 |
| F36 | 1 | 0.727 0.758 0.055 | 7 | 7.742 | -0.742 | 11.92 | 1.42 | 0.00 |
| F37 | 1 | 0.421 0.617 0.908 | 7 | 7.727 | -0.727 | 14.92 | 1.53 | +0.01 |
| F38 | 1 | 0.115 0.891 0.722 | 7 | 7.570 | -0.570 | 17.37 | 1.61 | 0.00 |
| F39 | 1 | 0.162 0.357 0.362 | 7 | 7.641 | -0.641 | 13.21 | 1.47 | 0.00 |
| F40 | 1 | 0.559 0.948 0.291 | 7 | 7.729 | -0.729 | 13.82 | 1.49 | 0.00 |
| F41 | 1 | 0.951 0.684 0.574 | 7 | 7.700 | -0.700 | 13.88 | 1.49 | +0.07 |
| F42 | 1 | 0.270 0.910 0.131 | 7 | 7.747 | -0.747 | 13.17 | 1.46 | +0.08 |
| F43 | 1 | 0.300 0.943 0.561 | 7 | 7.510 | -0.510 | 15.11 | 1.53 | +0.02 |
| F44 | 1 | 0.245 0.661 0.073 | 7 | 7.699 | -0.699 | 12.72 | 1.45 | 0.00 |

For an error bar the charges were found again in r²SCAN+U with lighter settings: 500 eV, a 2×1×1 mesh, a grid of 80×144×216 points and no rVV10.

```
* Integrated atomic properties
# Integrable properties 1 to 4
# Id   cp   ncp   Name  Z   mult     Volume            Pop             Lap          electrons
  1    1    1      F    9   --   9.95913827E+01  9.67481798E+00  1.51718507E-01  7.73891603E+00
  2    2    2      F    9   --   8.12112318E+01  9.66058757E+00  1.79641541E-01  7.73503317E+00
  3    3    3      F    9   --   1.20470452E+02  9.57945147E+00  3.94129854E-01  7.57267256E+00
  4    4    4      F    9   --   8.84352873E+01  9.72847713E+00 -1.84433022E-01  7.72716872E+00
  5    5    5      F    9   --   9.74087882E+01  9.73028092E+00 -2.67928978E+00  7.71775344E+00
  6    6    6      F    9   --   8.50288721E+01  9.74305296E+00  1.91066707E-01  7.71657506E+00
  7    7    7      F    9   --   9.37610094E+01  9.63955279E+00 -2.75625226E-01  7.68925644E+00
  8    8    8      F    9   --   9.13159418E+01  9.64314021E+00  4.42821252E-01  7.71844029E+00
  9    9    9      F    9   --   9.14302079E+01  9.66649762E+00  2.74469832E-01  7.74110644E+00
  10   10   10     F    9   --   8.57571841E+01  9.73415963E+00  2.92138718E-02  7.73782583E+00
  11   11   11     F    9   --   1.07536589E+02  9.53656035E+00 -2.46351593E-01  7.56802114E+00
  12   12   12     F    9   --   9.40264054E+01  9.75728606E+00 -1.61382563E-01  7.75429708E+00
  13   13   13     F    9   --   8.02355138E+01  9.67044466E+00  1.06374706E-01  7.72027682E+00
  14   14   14     F    9   --   9.17780725E+01  9.70837737E+00 -1.16340306E-02  7.72966568E+00
  15   15   15     F    9   --   1.15277244E+02  9.51227941E+00  1.33207231E-01  7.58585645E+00
  16   16   16     F    9   --   1.03460236E+02  9.69684598E+00 -8.94032916E-02  7.73389880E+00
  17   17   17     F    9   --   9.93686234E+01  9.73222050E+00 -4.64452094E-01  7.71918696E+00
  18   18   18     F    9   --   8.61197990E+01  9.72304223E+00 -8.98643192E-03  7.75698797E+00
  19   19   19     F    9   --   9.73483608E+01  9.66908991E+00 -1.63655660E-01  7.71286132E+00
  20   20   20     F    9   --   9.90501708E+01  9.66945658E+00 -1.90606932E-02  7.74021220E+00
  21   21   21     F    9   --   9.34062292E+01  9.67458030E+00  8.34933926E-02  7.73807944E+00
  22   22   22     F    9   --   9.35367845E+01  9.67239196E+00 -4.63501670E-01  7.72733798E+00
  23   23   23     F    9   --   1.05112765E+02  9.55345956E+00  1.91479861E-02  7.56624389E+00
  24   24   24     F    9   --   8.00107331E+01  9.73711938E+00 -1.58322835E-01  7.74439056E+00
  25   25   25     F    9   --   1.19503526E+02  9.71461286E+00 -6.66658812E-02  7.68472808E+00
  26   26   26     F    9   --   1.05110582E+02  9.68766765E+00 -1.05721634E-01  7.71784145E+00
  27   27   27     F    9   --   9.60459076E+01  9.55085645E+00  2.33571195E-01  7.59643920E+00
  28   28   28     F    9   --   1.05913127E+02  9.59731241E+00  7.48052406E-03  7.65170834E+00
  29   29   29     F    9   --   9.69479304E+01  9.75239812E+00 -4.83613551E-01  7.72426539E+00
  30   30   30     F    9   --   1.02949566E+02  9.86237474E+00 -1.90674892E-01  7.70607599E+00
  31   31   31     F    9   --   9.30275020E+01  9.69394086E+00  1.28314806E-01  7.73452082E+00
  32   32   32     F    9   --   1.11681162E+02  9.52166407E+00 -9.46712932E-02  7.53586668E+00
  33   33   33     F    9   --   1.02639308E+02  9.73006806E+00 -1.45938964E-02  7.69428297E+00
  34   34   34     F    9   --   1.07519546E+02  9.57459515E+00  3.84387488E-01  7.55769589E+00
  35   35   35     F    9   --   9.89597652E+01  9.73700314E+00 -6.51424809E-02  7.71967249E+00
  36   36   36     F    9   --   8.03562001E+01  9.90522557E+00 -2.77798083E-01  7.74285825E+00
  37   37   37     F    9   --   1.00929721E+02  9.75844613E+00 -1.17663401E-02  7.72746455E+00
  38   38   38     F    9   --   1.17275972E+02  9.57710784E+00 -5.21604534E-03  7.56721885E+00
  39   39   39     F    9   --   8.91071935E+01  9.63552837E+00 -1.93991170E-01  7.63854528E+00
  40   40   40     F    9   --   9.29027818E+01  9.71005843E+00 -2.80528550E-01  7.73057823E+00
  41   41   41     F    9   --   9.35094295E+01  9.70035793E+00  3.19850943E-01  7.69916827E+00
  42   42   42     F    9   --   8.89257662E+01  9.73899818E+00  1.40867555E-01  7.74818656E+00
  43   43   43     F    9   --   1.01821462E+02  9.57043080E+00  6.91633860E-02  7.50849464E+00
  44   44   44     F    9   --   8.57648766E+01  9.68518534E+00 -1.10723314E-01  7.69747843E+00
  45   45   45     Ti   22  --   5.04524586E+01  1.95038894E+01 -1.81571289E-01  9.54029790E+00
  46   46   46     Ti   22  --   4.69896446E+01  1.96409900E+01  1.10383657E-01  9.52511542E+00
  47   47   47     Mn   25  --   4.30794668E+01  2.29152398E+01 -4.30746472E-02  1.27337749E+01
  48   48   48     Mn   25  --   5.04266055E+01  2.22467084E+01  2.38420165E-02  1.28648076E+01
  49   49   49     Mn   25  --   5.21450952E+01  2.24385729E+01  8.73425983E-02  1.28991841E+01
  50   50   50     Fe   26  --   4.87625816E+01  2.27476750E+01  5.37142730E-02  1.37909757E+01
  51   51   51     Fe   26  --   4.92158111E+01  2.31732039E+01 -5.05945822E-02  1.37847166E+01
  52   52   52     Zr   40  --   6.38057558E+01  3.54441959E+01 -1.27349778E-01  9.05863239E+00
  53   53   53     Zr   40  --   6.37043058E+01  3.54590579E+01 -4.07811657E-01  9.08577275E+00
  54   54   54     Sn   50  --   6.30667607E+01  4.58874255E+01  9.93234608E-02  1.11278770E+01
  55   55   55     Sn   50  --   6.50213687E+01  4.56207631E+01  3.70623964E+00  1.11665161E+01
  56   56   56     Sn   50  --   6.37133883E+01  4.58303212E+01  2.58839310E-01  1.11462610E+01
  57    --   --    ??   --  --   1.37088441E+00  5.11740533E-04  2.11393654E-02  5.20692858E-04
  58    --   --    ??   --  --   2.10601899E-01  1.13765285E-04 -2.87459133E-03  1.14206365E-04
  59    --   --    ??   --  --   6.46218846E-01  1.90628629E-04  3.71092464E-03  1.92897819E-04
  60    --   --    ??   --  --   3.53708063E-01  7.97828390E-05 -1.29734599E-02  8.17052635E-05
------------------------------------------------------------------------------------------------
  Sum                            4.93453386E+03  7.86725944E+02  1.30749925E-12  4.74999996E+02
```

critic2 took 9.0 s, reading the grids included, with 16 threads (AMD EPYC).

Then they were found with those settings in the hybrid HSE06, with no U.

```
       N       E                     dE             d eps       ncg     rms          rms(c)
DAV:   1    -0.433973388802E+03   -0.43397E+03   -0.73827E+00  4000   0.348E+01    0.242E+00
DAV:   2    -0.434085393332E+03   -0.11200E+00   -0.12863E+00  4224   0.968E+00    0.184E+00
DAV:   3    -0.434093732277E+03   -0.83389E-02   -0.31037E-01  4192   0.478E+00    0.138E+00
DAV:   4    -0.434103606514E+03   -0.98742E-02   -0.10612E-01  4152   0.262E+00    0.103E+00
DAV:   5    -0.434106511970E+03   -0.29055E-02   -0.39163E-02  3688   0.162E+00    0.816E-01
DAV:   6    -0.434107638118E+03   -0.11261E-02   -0.16475E-02  3240   0.979E-01    0.622E-01
DAV:   7    -0.434108485970E+03   -0.84785E-03   -0.50005E-03  1656   0.703E-01    0.486E-01
DAV:   8    -0.434109338395E+03   -0.85243E-03   -0.33825E-03  1512   0.558E-01    0.381E-01
DAV:   9    -0.434109774023E+03   -0.43563E-03   -0.30443E-03  1528   0.559E-01    0.300E-01
DAV:  10    -0.434110239311E+03   -0.46529E-03   -0.24047E-03  1504   0.487E-01    0.239E-01
DAV:  11    -0.434110572109E+03   -0.33280E-03   -0.18268E-03  1448   0.509E-01    0.190E-01
DAV:  12    -0.434110849757E+03   -0.27765E-03   -0.16186E-03  1440   0.457E-01    0.153E-01
DAV:  13    -0.434111081224E+03   -0.23147E-03   -0.14308E-03  1440   0.475E-01    0.123E-01
DAV:  14    -0.434111270554E+03   -0.18933E-03   -0.12859E-03  1408   0.429E-01
   1 F= -.43411127E+03 E0= -.43411127E+03  d E =-.101551E-24  mag=    21.0000
```

```
* Integrated atomic properties
# Integrable properties 1 to 4
# Id   cp   ncp   Name  Z   mult     Volume            Pop             Lap          electrons
  1    1    1      F    9   --   9.97116244E+01  9.68306707E+00  1.67880074E-01  7.74797144E+00
  2    2    2      F    9   --   8.11433032E+01  9.66187898E+00  1.67641732E-01  7.73568741E+00
  3    3    3      F    9   --   1.21005360E+02  9.60194085E+00  4.01313918E-01  7.59656300E+00
  4    4    4      F    9   --   8.85171553E+01  9.73073883E+00 -1.48243873E-01  7.72839433E+00
  5    5    5      F    9   --   9.73842886E+01  9.73892466E+00 -2.68022365E+00  7.72741723E+00
  6    6    6      F    9   --   8.50293079E+01  9.74753725E+00  1.66973439E-01  7.72064068E+00
  7    7    7      F    9   --   9.35475157E+01  9.64117521E+00 -3.35499696E-01  7.69177671E+00
  8    8    8      F    9   --   9.13185125E+01  9.64768956E+00  4.36542031E-01  7.72160029E+00
  9    9    9      F    9   --   9.13563564E+01  9.66958112E+00  2.70420442E-01  7.74392252E+00
  10   10   10     F    9   --   8.57400039E+01  9.73560026E+00  2.87938107E-02  7.73844534E+00
  11   11   11     F    9   --   1.07968670E+02  9.56003611E+00 -2.07819472E-01  7.59253577E+00
  12   12   12     F    9   --   9.40181302E+01  9.75962380E+00 -1.63962058E-01  7.75664559E+00
  13   13   13     F    9   --   8.03306596E+01  9.67705512E+00  1.11554008E-01  7.72604850E+00
  14   14   14     F    9   --   9.16783080E+01  9.71087919E+00  1.12021061E-03  7.73264893E+00
  15   15   15     F    9   --   1.15774386E+02  9.53454849E+00  2.06564098E-01  7.60935134E+00
  16   16   16     F    9   --   1.03512553E+02  9.70485303E+00 -6.13530678E-02  7.74306128E+00
  17   17   17     F    9   --   9.93412712E+01  9.73560177E+00 -4.50629836E-01  7.72104598E+00
  18   18   18     F    9   --   8.62488740E+01  9.73344042E+00 -8.39048794E-03  7.76685917E+00
  19   19   19     F    9   --   9.73967736E+01  9.67288199E+00 -1.39659485E-01  7.71610191E+00
  20   20   20     F    9   --   9.90832546E+01  9.67678024E+00 -5.85455687E-03  7.74785997E+00
  21   21   21     F    9   --   9.33944686E+01  9.67489557E+00  1.34263696E-01  7.73824895E+00
  22   22   22     F    9   --   9.35168845E+01  9.67555163E+00 -4.17603638E-01  7.73024430E+00
  23   23   23     F    9   --   1.05618648E+02  9.57644678E+00 -1.09374428E-03  7.58982997E+00
  24   24   24     F    9   --   8.00784129E+01  9.74833746E+00 -1.31859895E-01  7.75526645E+00
  25   25   25     F    9   --   1.19698977E+02  9.71989049E+00 -9.99200217E-02  7.69068417E+00
  26   26   26     F    9   --   1.04855231E+02  9.67926736E+00 -1.04521813E-01  7.70893702E+00
  27   27   27     F    9   --   9.64796680E+01  9.57162710E+00  2.66948699E-01  7.61822749E+00
  28   28   28     F    9   --   1.06345694E+02  9.61567358E+00  3.05116463E-04  7.66909060E+00
  29   29   29     F    9   --   9.68147375E+01  9.75238704E+00 -5.36721631E-01  7.72442010E+00
  30   30   30     F    9   --   1.02802708E+02  9.85780888E+00 -2.30825111E-01  7.70099870E+00
  31   31   31     F    9   --   9.29354977E+01  9.69634776E+00  1.09987880E-01  7.73752366E+00
  32   32   32     F    9   --   1.11474912E+02  9.51558298E+00 -9.23347507E-02  7.52861286E+00
  33   33   33     F    9   --   1.02707735E+02  9.73523221E+00 -1.59524456E-02  7.70047240E+00
  34   34   34     F    9   --   1.07303179E+02  9.56882722E+00  3.88006330E-01  7.55117161E+00
  35   35   35     F    9   --   9.89221820E+01  9.74279766E+00 -6.09851659E-02  7.72462377E+00
  36   36   36     F    9   --   8.04838709E+01  9.91199908E+00 -3.69688069E-01  7.74973207E+00
  37   37   37     F    9   --   1.01053125E+02  9.75975818E+00 -1.18239500E-02  7.72966036E+00
  38   38   38     F    9   --   1.17837613E+02  9.59905019E+00 -1.04882816E-02  7.59032589E+00
  39   39   39     F    9   --   8.90084520E+01  9.62902674E+00 -2.16046044E-01  7.63143209E+00
  40   40   40     F    9   --   9.29624137E+01  9.71712634E+00 -2.93436753E-01  7.73643199E+00
  41   41   41     F    9   --   9.35299541E+01  9.70679493E+00  3.28955346E-01  7.70579571E+00
  42   42   42     F    9   --   8.88831684E+01  9.74095590E+00  1.40840271E-01  7.74965989E+00
  43   43   43     F    9   --   1.01416288E+02  9.56246307E+00  3.63142039E-02  7.49978101E+00
  44   44   44     F    9   --   8.57631516E+01  9.68548104E+00 -1.02220202E-01  7.69792820E+00
  45   45   45     Ti   22  --   4.96479614E+01  1.94220081E+01 -2.48202247E-01  9.45936680E+00
  46   46   46     Ti   22  --   4.63166100E+01  1.95592765E+01  9.26492739E-02  9.44441409E+00
  47   47   47     Mn   25  --   4.34489969E+01  2.29311186E+01 -5.34579978E-02  1.27486997E+01
  48   48   48     Mn   25  --   5.07647594E+01  2.22574376E+01  1.51536587E-02  1.28754827E+01
  49   49   49     Mn   25  --   5.25325272E+01  2.24499210E+01  8.74593957E-02  1.29098136E+01
  50   50   50     Fe   26  --   4.90738034E+01  2.27665832E+01  5.18589949E-02  1.38093734E+01
  51   51   51     Fe   26  --   4.95061210E+01  2.31897986E+01 -2.98538864E-02  1.38008127E+01
  52   52   52     Zr   40  --   6.32382136E+01  3.53937936E+01 -1.48162665E-01  9.00924220E+00
  53   53   53     Zr   40  --   6.31305514E+01  3.54084069E+01 -3.63349063E-01  9.03606736E+00
  54   54   54     Sn   50  --   6.25707874E+01  4.58680535E+01  1.08456187E-01  1.11078739E+01
  55   55   55     Sn   50  --   6.44586291E+01  4.56006917E+01  3.75830384E+00  1.11469994E+01
  56   56   56     Sn   50  --   6.31986398E+01  4.58109930E+01  2.50716663E-01  1.11273325E+01
  57    --   --    ??   --  --   1.40232992E+00  4.79553566E-04  2.48079474E-02  4.79760526E-04
  58    --   --    ??   --  --   2.17180146E-01  1.05418845E-04 -2.64279554E-03  1.06480516E-04
  59    --   --    ??   --  --   6.71527082E-01  1.81157228E-04  2.12021861E-03  1.80967162E-04
  60    --   --    ??   --  --   3.61948003E-01  7.37174361E-05 -1.31251298E-02  7.36983699E-05
------------------------------------------------------------------------------------------------
  Sum                            4.93453386E+03  7.86726085E+02 -1.58943917E-11  4.74999996E+02
```

The error bar is the root of the sum of the squares of the two changes in each element's mean. It covers the settings and the choice between these two functionals, and not the choice of how to divide space.

| Element | First run (e) | Lighter settings (e) | HSE06 (e) | ± |
| --- | --- | --- | --- | --- |
| Zr | +2.922 | +2.928 | +2.977 | 0.050 |
| Ti | +2.472 | +2.467 | +2.548 | 0.081 |
| Mn | +2.172 | +2.167 | +2.155 | 0.013 |
| Fe | +2.213 | +2.212 | +2.195 | 0.017 |
| Sn | +2.852 | +2.853 | +2.873 | 0.020 |
| F | -0.688 | -0.688 | -0.694 | 0.006 |

Hirshfeld's rule divides space otherwise. It shares the density at each point among the atoms in proportion to their free, neutral densities, and usually gives smaller charges. Here it was applied to the smooth valence density of the first run.

```
* Integrated atomic properties
# Integrable properties 1 to 4
# Id   cp   ncp   Name  Z   mult     Volume            Pop             Lap          electrons
  1    1    1      F    9   --   6.48685001E+01  9.15737902E+00 -2.23958919E+00  7.18448380E+00
  2    2    2      F    9   --   5.74437382E+01  9.18305691E+00 -2.18708106E+00  7.21091742E+00
  3    3    3      F    9   --   8.45526073E+01  9.16733486E+00 -1.53195564E+00  7.19323028E+00
  4    4    4      F    9   --   6.14781106E+01  9.15806614E+00 -2.18549672E+00  7.17956164E+00
  5    5    5      F    9   --   6.37697813E+01  9.17442599E+00 -2.27863643E+00  7.15635579E+00
  6    6    6      F    9   --   5.82922052E+01  9.17459019E+00 -2.28233476E+00  7.18350348E+00
  7    7    7      F    9   --   6.34098751E+01  9.19488873E+00 -2.13519107E+00  7.17677461E+00
  8    8    8      F    9   --   6.21517303E+01  9.16298048E+00 -2.19844061E+00  7.17224388E+00
  9    9    9      F    9   --   6.20440318E+01  9.18851106E+00 -2.16792383E+00  7.21703645E+00
  10   10   10     F    9   --   5.91189024E+01  9.18444952E+00 -2.23925618E+00  7.18273027E+00
  11   11   11     F    9   --   7.67503413E+01  9.16251885E+00 -1.56478524E+00  7.18543203E+00
  12   12   12     F    9   --   6.24390667E+01  9.17252648E+00 -2.24933438E+00  7.19317269E+00
  13   13   13     F    9   --   5.74302924E+01  9.16723500E+00 -2.16780975E+00  7.18292919E+00
  14   14   14     F    9   --   6.13638390E+01  9.20864318E+00 -2.24575474E+00  7.19547917E+00
  15   15   15     F    9   --   8.03011584E+01  9.31175448E+00 -1.59478334E+00  7.19642035E+00
  16   16   16     F    9   --   6.62458223E+01  9.18284259E+00 -2.25062429E+00  7.17746007E+00
  17   17   17     F    9   --   6.51111854E+01  9.23890917E+00 -2.24172643E+00  7.16233266E+00
  18   18   18     F    9   --   5.79477058E+01  9.19587486E+00 -2.25441471E+00  7.22304483E+00
  19   19   19     F    9   --   6.48089434E+01  9.19062889E+00 -2.21961461E+00  7.16592526E+00
  20   20   20     F    9   --   6.44267861E+01  9.17326763E+00 -2.23125764E+00  7.20895411E+00
  21   21   21     F    9   --   6.27448027E+01  9.20371554E+00 -2.22156084E+00  7.18385685E+00
  22   22   22     F    9   --   6.40341425E+01  9.17746500E+00 -2.20478159E+00  7.19974085E+00
  23   23   23     F    9   --   7.73173008E+01  9.18684035E+00 -1.51101711E+00  7.19464167E+00
  24   24   24     F    9   --   5.60944623E+01  9.22043622E+00 -2.28606246E+00  7.22406034E+00
  25   25   25     F    9   --   8.31472518E+01  9.22535332E+00 -1.67928821E+00  7.22772961E+00
  26   26   26     F    9   --   6.93728030E+01  9.19005873E+00 -2.00710016E+00  7.20859422E+00
  27   27   27     F    9   --   6.98449554E+01  9.18958694E+00 -1.63022638E+00  7.20182661E+00
  28   28   28     F    9   --   7.54047707E+01  9.23850621E+00 -1.76096129E+00  7.23583436E+00
  29   29   29     F    9   --   6.61060075E+01  9.16147319E+00 -2.18412084E+00  7.17641551E+00
  30   30   30     F    9   --   6.98416991E+01  9.13996808E+00 -2.07789222E+00  7.18421398E+00
  31   31   31     F    9   --   6.24697515E+01  9.16663220E+00 -2.20507100E+00  7.18017582E+00
  32   32   32     F    9   --   8.06155129E+01  9.22138354E+00 -1.42315662E+00  7.17985836E+00
  33   33   33     F    9   --   7.15754468E+01  9.22802758E+00 -1.83117158E+00  7.21366619E+00
  34   34   34     F    9   --   7.57723059E+01  9.17964084E+00 -1.53877449E+00  7.17054294E+00
  35   35   35     F    9   --   6.45614457E+01  9.17396315E+00 -2.27271066E+00  7.17767157E+00
  36   36   36     F    9   --   5.60849173E+01  9.16762204E+00 -2.36224305E+00  7.17618585E+00
  37   37   37     F    9   --   6.65283185E+01  9.32375713E+00 -2.21034573E+00  7.17763818E+00
  38   38   38     F    9   --   8.22897721E+01  9.14815128E+00 -1.55262329E+00  7.18453941E+00
  39   39   39     F    9   --   6.65567736E+01  9.20198783E+00 -1.61031277E+00  7.23370899E+00
  40   40   40     F    9   --   6.32786866E+01  9.14538377E+00 -2.27206953E+00  7.17986710E+00
  41   41   41     F    9   --   6.43615566E+01  9.13708037E+00 -2.12784380E+00  7.17887060E+00
  42   42   42     F    9   --   6.11199445E+01  9.17837368E+00 -2.15495454E+00  7.22510549E+00
  43   43   43     F    9   --   7.67789729E+01  9.17249111E+00 -1.34341576E+00  7.16551490E+00
  44   44   44     F    9   --   5.94714279E+01  9.26111373E+00 -2.19636090E+00  7.17993162E+00
  45   45   45     Ti   22  --   1.80819457E+02  2.15543904E+01  7.49021444E+00  1.13301077E+01
  46   46   46     Ti   22  --   1.93494911E+02  2.55429850E+01  7.59052175E+00  1.13480992E+01
  47   47   47     Mn   25  --   1.56305167E+02  2.45883683E+01  6.74985492E+00  1.44166867E+01
  48   48   48     Mn   25  --   1.42669918E+02  2.34026437E+01  6.25789948E+00  1.44042196E+01
  49   49   49     Mn   25  --   1.44536939E+02  2.67152108E+01  6.18990867E+00  1.44332287E+01
  50   50   50     Fe   26  --   1.38040377E+02  2.54932841E+01  6.01453709E+00  1.53003963E+01
  51   51   51     Fe   26  --   1.31215419E+02  2.42930807E+01  5.99076724E+00  1.52910438E+01
  52   52   52     Zr   40  --   1.82330429E+02  5.05943915E+01  9.55050406E+00  1.12337078E+01
  53   53   53     Zr   40  --   1.87277006E+02  3.76856701E+01  9.55301809E+00  1.12535222E+01
  54   54   54     Sn   50  --   1.71657747E+02  4.75098042E+01  8.02271370E+00  1.31827316E+01
  55   55   55     Sn   50  --   1.81822153E+02  4.75539787E+01  7.79639345E+00  1.32005551E+01
  56   56   56     Sn   50  --   1.85036688E+02  4.76171586E+01  7.92374256E+00  1.31975268E+01
------------------------------------------------------------------------------------------------
  Sum                            4.93453386E+03  8.06939862E+02  1.15659748E-09  4.75000004E+02
```

critic2 took 18.0 s, reading the grids included, with 16 threads (Intel(R) Xeon(R) Processor).

| Element | Valence | Mean N | Hirshfeld charge (e) | Bader charge (e) |
| --- | --- | --- | --- | --- |
| Zr | 12 | 11.244 | +0.756 | +2.922 |
| Ti | 12 | 11.339 | +0.661 | +2.472 |
| Mn | 15 | 14.418 | +0.582 | +2.172 |
| Fe | 16 | 15.296 | +0.704 | +2.213 |
| Sn | 14 | 13.194 | +0.806 | +2.852 |
| F | 7 | 7.191 | -0.191 | -0.688 |

The nominal charges are oxidation states that were assumed with the composition, and not calculated, so they need not be this structure's. Against them the mean Bader charges are Zr +2.92 for +4 (73%), Ti +2.47 for +4 (62%), Mn +2.17 for +4 (54%), Fe +2.21 for +2 (111%), Sn +2.85 for +4 (71%) and F -0.69 for -1 (69%).

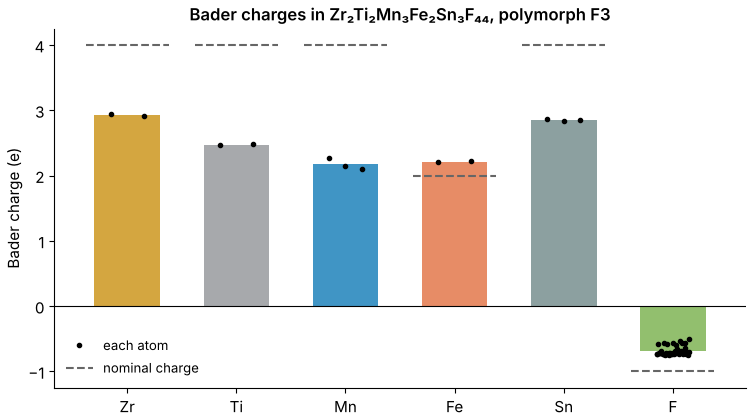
The Bader charge of each atom (dots) and each element's mean (bars), with the assumed nominal charges (dashed).

Neighbours are pairs with no third atom in the sphere that they span, and within 1.2 times either atom's nearest distance, with each distance scaled by the two covalent radii. A contact with under a fifth of the density of the densest one between the same elements is left out, as is one whose line dips twice. Along each pair's straight line the density of all electrons was interpolated, and its least value found. That lies close to the bond critical point of an unbent bond. It is low where closed shells touch, and higher where electrons are shared. Its place divides the distance into two radii.

| Pair | Distance (Å) | In the cell | Least density (e/Å³) | First radius (Å) | Second radius (Å) |
| --- | --- | --- | --- | --- | --- |
| Ti1–F38 | 1.742 | 1 | 1.158 | 0.89 | 0.85 |
| Ti1–F23 | 1.742 | 1 | 1.163 | 0.89 | 0.85 |
| Ti2–F11 | 1.744 | 1 | 1.151 | 0.89 | 0.85 |
| Ti2–F3 | 1.746 | 1 | 1.147 | 0.89 | 0.86 |
| Ti1–F27 | 1.753 | 1 | 1.119 | 0.89 | 0.86 |
| Ti2–F15 | 1.753 | 1 | 1.121 | 0.89 | 0.86 |
| Ti1–F41 | 1.936 | 1 | 0.642 | 0.97 | 0.97 |
| Ti1–F5 | 2.022 | 1 | 0.488 | 1.01 | 1.01 |
| Ti2–F7 | 2.063 | 1 | 0.439 | 1.03 | 1.03 |
| Ti2–F1 | 2.074 | 1 | 0.423 | 1.04 | 1.04 |
| Ti2–F16 | 2.077 | 1 | 0.418 | 1.04 | 1.04 |
| Sn2–F25 | 1.891 | 1 | 0.924 | 0.98 | 0.91 |
| Sn3–F33 | 1.895 | 1 | 0.912 | 0.99 | 0.91 |
| Sn1–F13 | 1.942 | 1 | 0.798 | 1.01 | 0.93 |
| Sn2–F31 | 1.958 | 1 | 0.760 | 1.02 | 0.94 |
| Sn1–F17 | 1.966 | 1 | 0.726 | 1.02 | 0.94 |
| Sn3–F16 | 1.978 | 1 | 0.714 | 1.03 | 0.95 |
| Sn1–F40 | 1.979 | 1 | 0.714 | 1.03 | 0.95 |
| Sn2–F5 | 1.979 | 1 | 0.713 | 1.03 | 0.95 |
| Sn3–F19 | 1.980 | 1 | 0.706 | 1.03 | 0.95 |
| Sn1–F10 | 1.986 | 1 | 0.696 | 1.03 | 0.95 |
| Sn2–F36 | 1.990 | 1 | 0.690 | 1.03 | 0.96 |
| Sn3–F1 | 1.991 | 1 | 0.692 | 1.04 | 0.96 |
| Sn1–F4 | 1.995 | 1 | 0.692 | 1.04 | 0.96 |
| Sn1–F8 | 2.003 | 1 | 0.667 | 1.04 | 0.96 |
| Sn3–F12 | 2.004 | 1 | 0.665 | 1.04 | 0.96 |
| Sn3–F21 | 2.008 | 1 | 0.654 | 1.04 | 0.96 |
| Sn2–F37 | 2.026 | 1 | 0.638 | 1.05 | 0.97 |
| Sn2–F29 | 2.028 | 1 | 0.634 | 1.05 | 0.97 |
| Mn1–F43 | 1.695 | 1 | 1.234 | 0.85 | 0.85 |
| Mn1–F32 | 1.710 | 1 | 1.172 | 0.85 | 0.85 |
| Mn1–F34 | 1.718 | 1 | 1.145 | 0.86 | 0.86 |
| Mn3–F39 | 1.748 | 1 | 1.022 | 0.87 | 0.87 |
| Mn2–F44 | 1.811 | 1 | 0.803 | 0.89 | 0.92 |
| Mn2–F7 | 1.813 | 1 | 0.795 | 0.89 | 0.92 |
| Mn3–F6 | 1.887 | 1 | 0.649 | 0.94 | 0.94 |
| Mn3–F35 | 1.888 | 1 | 0.630 | 0.93 | 0.96 |
| Mn3–F30 | 1.913 | 1 | 0.616 | 0.94 | 0.98 |
| Mn2–F14 | 1.917 | 1 | 0.615 | 0.96 | 0.96 |
| Mn1–F8 | 1.950 | 1 | 0.530 | 0.96 | 0.99 |
| Mn1–F17 | 1.958 | 1 | 0.502 | 0.96 | 1.00 |
| Mn1–F19 | 1.964 | 1 | 0.502 | 0.96 | 1.00 |
| Mn2–F37 | 1.980 | 1 | 0.515 | 0.97 | 1.01 |
| Mn2–F20 | 2.022 | 1 | 0.478 | 1.01 | 1.01 |
| Mn2–F31 | 2.084 | 1 | 0.397 | 1.04 | 1.04 |
| Mn3–F26 | 2.127 | 1 | 0.365 | 1.06 | 1.06 |
| Fe1–F26 | 1.839 | 1 | 0.793 | 0.92 | 0.92 |
| Fe2–F2 | 1.896 | 1 | 0.669 | 0.95 | 0.95 |
| Fe1–F30 | 1.902 | 1 | 0.661 | 0.95 | 0.95 |
| Fe2–F22 | 1.918 | 1 | 0.625 | 0.96 | 0.96 |
| Fe1–F41 | 1.924 | 1 | 0.617 | 0.96 | 0.96 |
| Fe2–F42 | 1.932 | 1 | 0.607 | 0.97 | 0.97 |
| Fe1–F21 | 1.940 | 1 | 0.577 | 0.97 | 0.97 |
| Fe2–F9 | 1.952 | 1 | 0.575 | 0.98 | 0.98 |
| Fe2–F29 | 1.976 | 1 | 0.535 | 0.99 | 0.99 |
| Fe1–F10 | 2.001 | 1 | 0.480 | 1.00 | 1.00 |
| Fe2–F4 | 2.030 | 1 | 0.457 | 0.99 | 1.04 |
| Fe1–F12 | 2.032 | 1 | 0.448 | 1.02 | 1.02 |
| Zr2–F28 | 1.893 | 1 | 1.004 | 1.00 | 0.89 |
| Zr1–F18 | 2.042 | 1 | 0.661 | 1.08 | 0.96 |
| Zr1–F6 | 2.055 | 1 | 0.616 | 1.09 | 0.97 |
| Zr1–F20 | 2.062 | 1 | 0.622 | 1.09 | 0.97 |
| Zr2–F35 | 2.090 | 1 | 0.560 | 1.11 | 0.98 |
| Zr1–F22 | 2.091 | 1 | 0.569 | 1.09 | 1.00 |
| Zr1–F24 | 2.108 | 1 | 0.542 | 1.10 | 1.01 |
| Zr2–F24 | 2.110 | 1 | 0.537 | 1.10 | 1.01 |
| Zr1–F14 | 2.113 | 1 | 0.531 | 1.10 | 1.01 |
| Zr2–F36 | 2.118 | 1 | 0.519 | 1.10 | 1.02 |
| Zr2–F2 | 2.143 | 1 | 0.496 | 1.11 | 1.03 |
| Zr1–F9 | 2.158 | 1 | 0.478 | 1.12 | 1.04 |
| Zr2–F40 | 2.177 | 1 | 0.440 | 1.13 | 1.04 |
| Zr2–F42 | 2.204 | 1 | 0.421 | 1.15 | 1.06 |
| Zr2–F44 | 2.235 | 1 | 0.380 | 1.16 | 1.07 |
| Zr1–F13 | 2.362 | 1 | 0.269 | 1.23 | 1.13 |

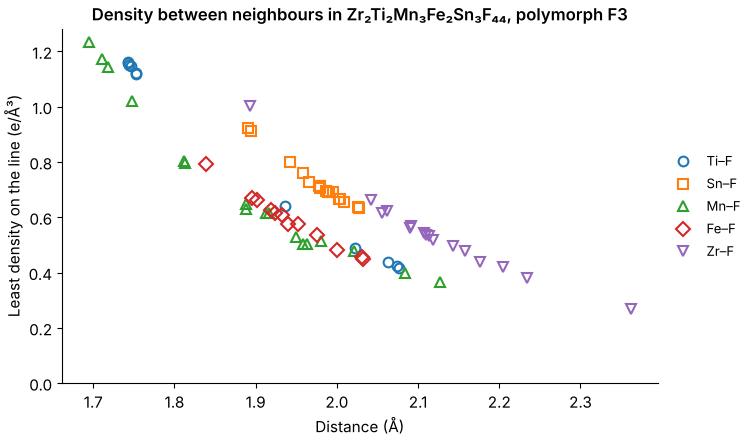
The least electron density on the straight line between each pair of neighbours, against their distance.

This is the density in e/Å³ along the densest contact of each pair of elements, against the share of the way from the first atom to the second.

| Share | Ti–F, 1.74 Å | Sn–F, 1.89 Å | Mn–F, 1.69 Å | Fe–F, 1.84 Å | Zr–F, 1.89 Å |
| --- | --- | --- | --- | --- | --- |
| 0.15 | 19 | 39.5 | 23.7 | 28.5 | 55 |
| 0.20 | 10.2 | 24.7 | 16.2 | 18.9 | 14.1 |
| 0.25 | 7.71 | 15.1 | 10.6 | 10.4 | 6.41 |
| 0.30 | 5.19 | 7.82 | 6.07 | 5.21 | 4.26 |
| 0.35 | 3.22 | 3.85 | 3.37 | 2.6 | 2.89 |
| 0.40 | 2.01 | 1.99 | 2 | 1.4 | 1.92 |
| 0.45 | 1.39 | 1.21 | 1.4 | 0.917 | 1.32 |
| 0.50 | 1.17 | 0.942 | 1.23 | 0.793 | 1.04 |
| 0.55 | 1.25 | 0.967 | 1.36 | 0.897 | 1.03 |
| 0.60 | 1.6 | 1.22 | 1.73 | 1.22 | 1.26 |
| 0.65 | 2.27 | 1.73 | 2.4 | 1.82 | 1.79 |
| 0.70 | 3.38 | 2.6 | 3.48 | 2.81 | 2.72 |
| 0.75 | 5.12 | 4.03 | 5.14 | 4.43 | 4.27 |
| 0.80 | 7.63 | 6.26 | 7.45 | 6.89 | 6.69 |
| 0.85 | 10.9 | 9.27 | 10.4 | 10.2 | 9.98 |

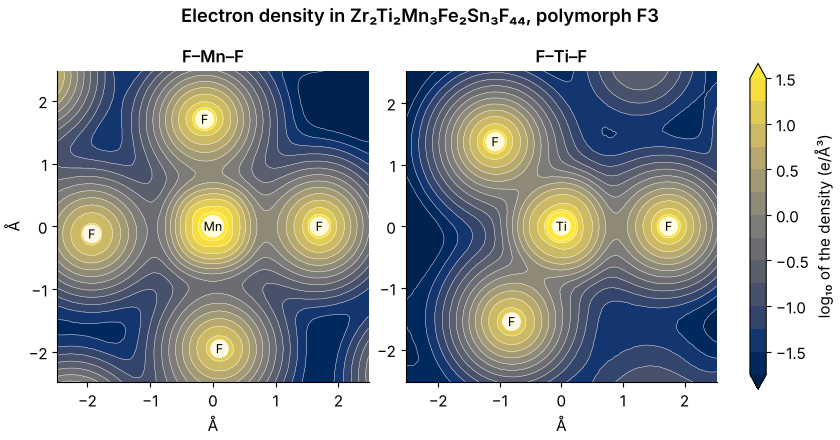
The density of all electrons in planes through F–Mn–F and F–Ti–F, with contours a quarter of a decade apart. Atoms within 0.35 Å of a plane are labelled.

The electron localisation function, ELF, is near 1 where electrons pair, 0.5 in a uniform gas, and near 0 between closed shells. It was found from the smooth valence orbitals, as the mean of the two spins', on a grid of 32×60×90 points, so it is only qualitative near a nucleus, and means nothing inside the cores. These are its values along the same lines.

| Share | Ti–F | Sn–F | Mn–F | Fe–F | Zr–F |
| --- | --- | --- | --- | --- | --- |
| 0.25 | 0.79 | 0.03 | 0.65 | 0.67 | 0.84 |
| 0.30 | 0.77 | 0.07 | 0.58 | 0.58 | 0.86 |
| 0.35 | 0.65 | 0.15 | 0.44 | 0.40 | 0.80 |
| 0.40 | 0.45 | 0.21 | 0.28 | 0.22 | 0.63 |
| 0.45 | 0.27 | 0.25 | 0.19 | 0.14 | 0.40 |
| 0.50 | 0.23 | 0.28 | 0.24 | 0.19 | 0.26 |
| 0.55 | 0.36 | 0.39 | 0.44 | 0.37 | 0.30 |
| 0.60 | 0.59 | 0.57 | 0.66 | 0.61 | 0.50 |
| 0.65 | 0.76 | 0.72 | 0.77 | 0.77 | 0.70 |
| 0.70 | 0.80 | 0.78 | 0.77 | 0.82 | 0.79 |
| 0.75 | 0.78 | 0.76 | 0.73 | 0.80 | 0.79 |

| Pair | Mean ELF where the density is least |
| --- | --- |
| Ti–F | 0.17 |
| Sn–F | 0.24 |
| Mn–F | 0.14 |
| Fe–F | 0.16 |
| Zr–F | 0.14 |

Its maxima above 0.6 that lie over 0.45 Å from every nucleus mark bonding pairs, lone pairs, or the closed outer shell of an anion or a cation. One this close to a heavy atom can lie inside its core. In a void with almost no density the function is unreliable. Those over 0.5 Å beyond the nearest atom's covalent radius aren't listed. This is the highest beside each site.

| Nearest site | ELF | Fractional position | Distance (Å) | Next nearest | Its distance (Å) |
| --- | --- | --- | --- | --- | --- |
| Zr1 | 0.89 | 0.688 0.333 0.156 | 0.60 | F13 | 1.76 |
| Zr2 | 0.89 | 0.469 0.783 0.156 | 0.58 | F44 | 1.76 |
| Ti1 | 0.87 | 0.844 0.800 0.667 | 0.51 | F23 | 1.59 |
| Ti2 | 0.86 | 0.750 0.233 0.789 | 0.50 | F16 | 1.59 |
| F13 | 0.86 | 0.812 0.183 0.233 | 0.54 | Sn1 | 2.15 |
| F43 | 0.86 | 0.250 0.900 0.578 | 0.55 | Mn1 | 1.97 |
| F4 | 0.86 | 0.156 0.133 0.267 | 0.53 | Sn1 | 2.19 |
| F29 | 0.86 | 0.000 0.000 0.956 | 0.55 | Fe2 | 2.25 |
| F32 | 0.86 | 0.969 0.833 0.444 | 0.56 | Mn1 | 1.91 |
| F37 | 0.86 | 0.438 0.583 0.878 | 0.56 | Sn2 | 2.26 |
| F19 | 0.86 | 0.375 0.183 0.578 | 0.56 | Mn1 | 2.09 |
| F8 | 0.86 | 0.906 0.183 0.444 | 0.52 | Mn1 | 2.09 |
| F5 | 0.86 | 0.625 0.867 0.789 | 0.58 | Sn2 | 2.17 |
| F31 | 0.86 | 0.969 0.683 0.878 | 0.57 | F27 | 2.16 |
| F34 | 0.86 | 0.875 0.967 0.589 | 0.54 | Mn1 | 1.93 |
| F44 | 0.86 | 0.156 0.683 0.078 | 0.56 | Mn2 | 2.03 |
| F36 | 0.86 | 0.719 0.700 0.044 | 0.56 | Sn2 | 2.09 |
| F21 | 0.86 | 0.062 0.383 0.511 | 0.56 | Fe1 | 2.12 |
| F40 | 0.86 | 0.562 0.917 0.322 | 0.58 | Sn1 | 2.24 |
| F25 | 0.86 | 0.312 0.867 0.922 | 0.56 | Sn2 | 2.13 |
| F33 | 0.86 | 0.250 0.583 0.700 | 0.53 | Sn3 | 2.08 |
| F30 | 0.86 | 0.469 0.633 0.444 | 0.55 | Mn3 | 2.16 |
| F7 | 0.86 | 0.094 0.433 0.844 | 0.56 | Mn2 | 1.97 |
| F16 | 0.86 | 0.562 0.367 0.778 | 0.57 | Sn3 | 2.21 |
| F1 | 0.86 | 0.938 0.267 0.667 | 0.56 | Sn3 | 2.21 |
| F39 | 0.86 | 0.062 0.333 0.344 | 0.55 | Mn3 | 1.99 |
| F22 | 0.85 | 0.469 0.133 0.089 | 0.55 | Fe2 | 2.11 |
| F35 | 0.85 | 0.375 0.717 0.300 | 0.55 | Mn3 | 2.01 |
| F26 | 0.85 | 0.938 0.633 0.378 | 0.55 | Fe1 | 2.08 |
| F10 | 0.85 | 0.562 0.367 0.389 | 0.55 | Fe1 | 2.06 |
| F41 | 0.85 | 0.031 0.717 0.567 | 0.52 | Ti1 | 2.18 |
| F9 | 0.85 | 0.969 0.250 0.067 | 0.53 | Fe2 | 2.12 |
| F17 | 0.85 | 0.438 0.067 0.444 | 0.58 | Sn1 | 2.04 |
| F20 | 0.85 | 0.281 0.350 0.011 | 0.56 | Mn2 | 2.14 |
| F2 | 0.85 | 0.719 0.017 0.167 | 0.56 | F13 | 2.11 |
| F12 | 0.85 | 0.688 0.450 0.600 | 0.58 | Fe1 | 2.12 |
| F38 | 0.85 | 0.125 0.950 0.722 | 0.56 | Ti1 | 2.15 |
| F28 | 0.85 | 0.969 0.850 0.267 | 0.55 | Zr2 | 2.25 |
| F23 | 0.85 | 0.531 0.800 0.589 | 0.54 | F43 | 2.02 |
| F6 | 0.85 | 0.031 0.500 0.189 | 0.53 | Mn3 | 2.04 |
| F14 | 0.85 | 0.781 0.433 0.989 | 0.56 | Mn2 | 2.05 |
| F3 | 0.85 | 0.219 0.167 0.856 | 0.54 | Ti2 | 2.22 |
| F11 | 0.85 | 0.562 0.050 0.700 | 0.57 | Ti2 | 2.22 |
| F15 | 0.85 | 0.625 0.217 0.922 | 0.55 | Ti2 | 2.25 |
| F42 | 0.85 | 0.188 0.867 0.122 | 0.54 | Fe2 | 2.09 |
| F27 | 0.85 | 0.938 0.583 0.756 | 0.53 | Ti1 | 2.16 |
| F18 | 0.85 | 0.469 0.350 0.256 | 0.59 | F13 | 2.11 |
| F24 | 0.85 | 0.688 0.583 0.189 | 0.55 | F6 | 2.18 |
| Mn3 | 0.74 | 0.281 0.500 0.344 | 0.46 | F39 | 1.49 |
| Mn2 | 0.74 | 0.125 0.533 0.000 | 0.46 | F44 | 1.53 |
| Mn1 | 0.74 | 0.062 0.983 0.511 | 0.47 | F43 | 1.48 |

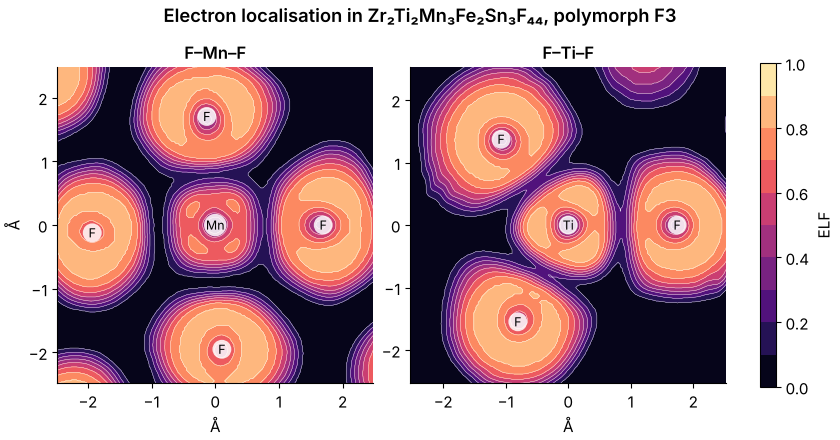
The electron localisation function of the valence electrons in planes through F–Mn–F and F–Ti–F. Atoms within 0.35 Å of a plane are labelled, and values inside their cores mean nothing. Any specks or ragged edges where the density is low are numerical noise.

VASP averages an electron's electrostatic energy in the smooth density over a small sphere round each nucleus. Between atoms of one element, a lower energy tends to bind the core electrons more tightly. It isn't a core level, which also feels exchange and correlation, and the true shape of the atom's own shells inside its sphere. So calculated core levels can split by more or less. These are VASP's values in eV, with the atoms in order of atomic number.

```
 average (electrostatic) potential at core
       1-121.0257       2-120.6181       3-120.2291       4-121.1539       5-121.3684
       6-120.8788       7-120.9794       8-121.2344       9-120.4222      10-121.3468
      11-120.2247      12-121.1244      13-120.8816      14-120.6715      15-120.2498
      16-121.0676      17-121.3627      18-120.3210      19-121.2621      20-120.4067
      21-121.3252      22-120.8773      23-120.1945      24-120.1663      25-119.7995
      26-120.2520      27-120.5037      28-119.6025      29-121.0876      30-120.9024
      31-120.8906      32-119.9599      33-119.9280      34-120.0997      35-120.9969
      36-121.2114      37-121.0105      38-120.3214      39-119.7722      40-121.0339
      41-121.0807      42-120.3330      43-119.8926      44-120.9479      45-108.9770
      46-108.9687      47-100.2621      48 -99.4635      49 -99.0020      50 -98.2837
      51 -98.2630      52-113.5627      53-113.2978      54 -85.3155      55 -84.8866
      56 -84.9720
```

| Site | Energy at the core (eV) | Below the element's mean (eV) | Madelung potential of the Bader charges (V) | Of the nominal charges (V) |
| --- | --- | --- | --- | --- |
| Zr1 | -113.563 | +0.13 | -26.39 | -34.42 |
| Zr2 | -113.298 | -0.13 | -26.19 | -35.84 |
| Ti1 | -108.977 | 0.00 | -24.25 | -40.37 |
| Ti2 | -108.969 | 0.00 | -24.84 | -38.60 |
| Mn1 | -100.262 | +0.69 | -24.26 | -42.22 |
| Mn2 | -99.463 | -0.11 | -21.72 | -32.56 |
| Mn3 | -99.002 | -0.57 | -21.54 | -36.50 |
| Fe1 | -98.284 | +0.01 | -22.06 | -25.69 |
| Fe2 | -98.263 | -0.01 | -22.08 | -26.00 |
| Sn1 | -85.316 | +0.26 | -25.77 | -37.01 |
| Sn2 | -84.887 | -0.17 | -25.51 | -34.75 |
| Sn3 | -84.972 | -0.09 | -25.91 | -36.58 |
| F1 | -121.026 | +0.37 | +10.70 | +15.78 |
| F2 | -120.618 | -0.04 | +10.71 | +10.17 |
| F3 | -120.229 | -0.43 | +6.40 | +11.68 |
| F4 | -121.154 | +0.49 | +10.84 | +11.55 |
| F5 | -121.368 | +0.71 | +10.50 | +15.19 |
| F6 | -120.879 | +0.22 | +10.48 | +18.83 |
| F7 | -120.979 | +0.32 | +9.58 | +19.95 |
| F8 | -121.234 | +0.57 | +10.53 | +15.03 |
| F9 | -120.422 | -0.24 | +9.74 | +10.59 |
| F10 | -121.347 | +0.69 | +11.31 | +12.96 |
| F11 | -120.225 | -0.43 | +6.10 | +10.34 |
| F12 | -121.124 | +0.46 | +11.25 | +11.82 |
| F13 | -120.882 | +0.22 | +10.57 | +13.47 |
| F14 | -120.671 | +0.01 | +10.08 | +19.56 |
| F15 | -120.250 | -0.41 | +6.67 | +12.30 |
| F16 | -121.068 | +0.41 | +10.53 | +16.30 |
| F17 | -121.363 | +0.70 | +10.52 | +14.97 |
| F18 | -120.321 | -0.34 | +10.79 | +17.00 |
| F19 | -121.262 | +0.60 | +10.42 | +15.21 |
| F20 | -120.407 | -0.25 | +10.02 | +18.27 |
| F21 | -121.325 | +0.67 | +11.15 | +11.50 |
| F22 | -120.877 | +0.22 | +10.33 | +10.50 |
| F23 | -120.195 | -0.47 | +6.12 | +8.73 |
| F24 | -120.166 | -0.49 | +10.42 | +17.24 |
| F25 | -119.799 | -0.86 | +7.82 | +10.94 |
| F26 | -120.252 | -0.41 | +8.96 | +10.64 |
| F27 | -120.504 | -0.16 | +7.80 | +13.77 |
| F28 | -119.603 | -1.06 | +7.05 | +10.05 |
| F29 | -121.088 | +0.43 | +10.22 | +10.90 |
| F30 | -120.902 | +0.24 | +9.70 | +12.04 |
| F31 | -120.891 | +0.23 | +10.46 | +18.88 |
| F32 | -119.960 | -0.70 | +5.45 | +9.67 |
| F33 | -119.928 | -0.73 | +8.46 | +12.15 |
| F34 | -120.100 | -0.56 | +6.06 | +10.46 |
| F35 | -120.997 | +0.34 | +9.82 | +16.89 |
| F36 | -121.211 | +0.55 | +11.87 | +17.70 |
| F37 | -121.010 | +0.35 | +10.42 | +19.85 |
| F38 | -120.321 | -0.34 | +6.24 | +10.11 |
| F39 | -119.772 | -0.89 | +7.59 | +13.55 |
| F40 | -121.034 | +0.37 | +10.59 | +13.18 |
| F41 | -121.081 | +0.42 | +9.99 | +10.02 |
| F42 | -120.333 | -0.33 | +10.19 | +10.29 |
| F43 | -119.893 | -0.77 | +4.49 | +8.27 |
| F44 | -120.948 | +0.29 | +10.33 | +20.08 |

The Madelung potentials are Ewald sums over point charges at the other nuclei. A higher one binds electrons more tightly, but it leaves out the atom's own charge and the shapes of its neighbours, so it need not follow small shifts. Their energy, E = ½ Σ qV, is -9.17 eV per atom with the Bader charges and -19.44 with the nominal ones.

## Thermal expansion and heat capacity of polymorph F3

The phonons here are calculated in the learned interatomic potential that was used for the structure search.

A harmonic crystal doesn't expand. A real one does because its frequencies change with strain, so that straining it can lower the phonons' free energy at the cost of some elastic energy. Two routes are taken. The first expands to first order about the static structure, which gives every direction. The second finds the least of the free energy over several volumes, which also gives the bulk modulus against temperature, but it keeps the static shape of the cell at each volume. Neither includes the change of frequency that the phonons' own amplitudes bring.

Polymorph F3's values are those of ordering F3-4 (P1, 56 atoms) alone. It stands for 100% of the weight at 300 K, which is its own and that of any other orderings that weren't calculated and are assigned to it. It is periodic, so disorder among the sites isn't included.

### Polymorph F3

The ordering (P1, 56 atoms) was taken from DFT and relaxed again in the learned potential, since phonons need a structure at rest in the forces that are used. Its volume went from 13.100 to 13.213 Å³ per atom, a change of 0.9%, and the furthest that an atom moved within the cell was 0.142 Å. The conventional cell is then a = 5.309, b = 9.705 and c = 14.891 Å, with α = 96.1°, β = 99.5° and γ = 99.2°.

The force constants come from moving each of the 56 atoms of the primitive cell by ±0.02 Å along three axes, in a supercell of 3024 atoms. On a mesh of 12×6×4 wave vectors, which avoids Γ, the frequencies reach 25.53 THz and average 9.32 THz. The lowest is 0.22 THz, so none is imaginary.

The mesh's modes are spread as follows, per atom of the crystal. Each mode is divided among the elements by their shares of its kinetic energy.

| Frequency (THz) | All | F | Ti | Mn | Fe | Zr | Sn |
| --- | --- | --- | --- | --- | --- | --- | --- |
| 0.00 to 0.85 | 0.0098 | 0.0057 | 0.0006 | 0.0007 | 0.0005 | 0.0006 | 0.0017 |
| 0.85 to 1.70 | 0.0996 | 0.0684 | 0.0071 | 0.0050 | 0.0024 | 0.0031 | 0.0137 |
| 1.70 to 2.55 | 0.1584 | 0.1074 | 0.0109 | 0.0084 | 0.0043 | 0.0068 | 0.0205 |
| 2.55 to 3.40 | 0.1788 | 0.1352 | 0.0070 | 0.0088 | 0.0051 | 0.0083 | 0.0144 |
| 3.40 to 4.25 | 0.1753 | 0.1339 | 0.0066 | 0.0093 | 0.0064 | 0.0081 | 0.0110 |
| 4.25 to 5.11 | 0.2125 | 0.1656 | 0.0052 | 0.0102 | 0.0089 | 0.0079 | 0.0146 |
| 5.11 to 5.96 | 0.2228 | 0.1771 | 0.0039 | 0.0095 | 0.0100 | 0.0080 | 0.0143 |
| 5.96 to 6.81 | 0.2194 | 0.1751 | 0.0041 | 0.0084 | 0.0091 | 0.0102 | 0.0126 |
| 6.81 to 7.66 | 0.1939 | 0.1586 | 0.0057 | 0.0067 | 0.0071 | 0.0083 | 0.0077 |
| 7.66 to 8.51 | 0.2016 | 0.1677 | 0.0064 | 0.0087 | 0.0061 | 0.0062 | 0.0066 |
| 8.51 to 9.36 | 0.1806 | 0.1452 | 0.0039 | 0.0114 | 0.0058 | 0.0058 | 0.0083 |
| 9.36 to 10.21 | 0.1558 | 0.1187 | 0.0037 | 0.0149 | 0.0061 | 0.0068 | 0.0056 |
| 10.21 to 11.06 | 0.1066 | 0.0735 | 0.0033 | 0.0111 | 0.0062 | 0.0085 | 0.0041 |
| 11.06 to 11.91 | 0.0740 | 0.0551 | 0.0009 | 0.0059 | 0.0040 | 0.0062 | 0.0019 |
| 11.91 to 12.76 | 0.0588 | 0.0385 | 0.0049 | 0.0038 | 0.0074 | 0.0032 | 0.0010 |
| 12.76 to 13.62 | 0.0444 | 0.0344 | 0.0001 | 0.0034 | 0.0046 | 0.0015 | 0.0004 |
| 13.62 to 14.47 | 0.0707 | 0.0651 | 0.0002 | 0.0013 | 0.0017 | 0.0013 | 0.0010 |
| 14.47 to 15.32 | 0.0725 | 0.0648 | 0.0009 | 0.0014 | 0.0033 | 0.0006 | 0.0015 |
| 15.32 to 16.17 | 0.0640 | 0.0568 | 0.0002 | 0.0014 | 0.0034 | 0.0006 | 0.0016 |
| 16.17 to 17.02 | 0.0525 | 0.0463 | 0.0002 | 0.0013 | 0.0012 | 0.0004 | 0.0031 |
| 17.02 to 17.87 | 0.0525 | 0.0456 | 0.0002 | 0.0020 | 0.0013 | 0.0006 | 0.0027 |
| 17.87 to 18.72 | 0.0621 | 0.0541 | 0.0003 | 0.0025 | 0.0009 | 0.0014 | 0.0029 |
| 18.72 to 19.57 | 0.0406 | 0.0350 | 0.0005 | 0.0023 | 0.0003 | 0.0007 | 0.0017 |
| 19.57 to 20.42 | 0.0729 | 0.0659 | 0.0003 | 0.0018 | 0.0008 | 0.0005 | 0.0036 |
| 20.42 to 21.27 | 0.0413 | 0.0344 | 0.0001 | 0.0026 | 0.0002 | 0.0006 | 0.0034 |
| 21.27 to 22.13 | 0.0536 | 0.0444 | 0.0007 | 0.0072 | 0.0002 | 0.0007 | 0.0003 |
| 22.13 to 22.98 | 0.0456 | 0.0326 | 0.0067 | 0.0061 | 0.0000 | 0.0001 | 0.0001 |
| 22.98 to 23.83 | 0.0437 | 0.0306 | 0.0089 | 0.0040 | 0.0000 | 0.0000 | 0.0001 |
| 23.83 to 24.68 | 0.0179 | 0.0110 | 0.0065 | 0.0003 | 0.0000 | 0.0000 | 0.0000 |
| 24.68 to 25.53 | 0.0179 | 0.0105 | 0.0071 | 0.0002 | 0.0000 | 0.0000 | 0.0000 |

#### Heat capacity and entropy

With x = hν/kT, a mode adds k·x²eˣ/(eˣ − 1)² to the heat capacity, k[x/(eˣ − 1) − ln(1 − e⁻ˣ)] to the entropy, and hν/2 + kT ln(1 − e⁻ˣ) to the free energy. These are averaged over the mesh, and given per atom. The mean square frequency is 123.25 THz², which corresponds to a Debye temperature of (h/k)·√(5⟨ν²⟩/3) = 688 K.

| T (K) | Free energy (meV) | Energy (meV) | Entropy (k) | Cv (k) | Cv (J/(g K)) |
| --- | --- | --- | --- | --- | --- |
| 0 | 57.82 | 57.82 | 0.0000 | 0.0000 | 0.0000 |
| 30 | 57.76 | 57.99 | 0.0906 | 0.2035 | 0.0543 |
| 40 | 57.65 | 58.22 | 0.1673 | 0.3384 | 0.0902 |
| 50 | 57.47 | 58.58 | 0.2583 | 0.4840 | 0.1290 |
| 75 | 56.63 | 60.02 | 0.5248 | 0.8524 | 0.2272 |
| 100 | 55.19 | 62.22 | 0.8163 | 1.1807 | 0.3147 |
| 125 | 53.11 | 65.07 | 1.1101 | 1.4545 | 0.3877 |
| 150 | 50.41 | 68.45 | 1.3959 | 1.6800 | 0.4478 |
| 200 | 43.23 | 76.47 | 1.9290 | 2.0212 | 0.5388 |
| 250 | 33.87 | 85.72 | 2.4070 | 2.2584 | 0.6020 |
| 300 | 22.56 | 95.83 | 2.8344 | 2.4258 | 0.6466 |
| 350 | 9.50 | 106.56 | 3.2179 | 2.5461 | 0.6787 |
| 400 | −5.12 | 117.73 | 3.5639 | 2.6342 | 0.7022 |
| 450 | −21.16 | 129.23 | 3.8782 | 2.7001 | 0.7197 |
| 500 | −38.50 | 140.97 | 4.1654 | 2.7503 | 0.7331 |
| 600 | −76.64 | 165.00 | 4.6735 | 2.8200 | 0.7517 |
| 700 | −118.85 | 189.50 | 5.1118 | 2.8647 | 0.7636 |
| 800 | −164.59 | 214.33 | 5.4964 | 2.8948 | 0.7716 |
| 900 | −213.45 | 239.37 | 5.8386 | 2.9160 | 0.7773 |
| 1000 | −265.12 | 264.57 | 6.1467 | 2.9314 | 0.7814 |

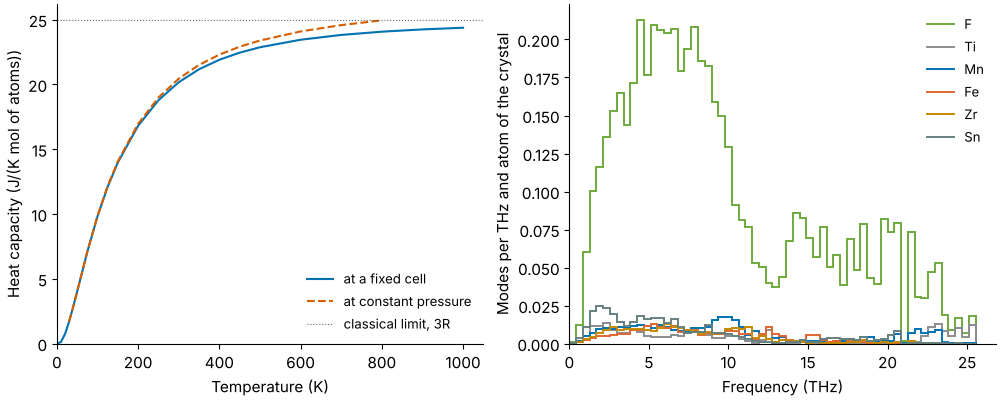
The lattice's heat capacity in F3 (left), and the density of the phonons from which it comes, divided among the elements by their shares of each mode's kinetic energy (right). The curve at constant pressure ends before the strain from warming passes 1.7% in the mean or 3% in one direction.

#### Stiffness

The cell was strained by ±0.6% in each of the six Voigt directions, with shears as engineering strains, and its atoms were relaxed each time. x, y and z are the Cartesian axes in which the conventional cell's unit vectors are a = (1.000, 0.000, −0.001), b = (−0.161, 0.987, 0.000), c = (−0.164, −0.135, 0.977). Stresses are in GPa, and positive in tension.

| Strain | xx | yy | zz | yz | xz | xy | Energy (meV/atom) | Largest shift (Å) |
| --- | --- | --- | --- | --- | --- | --- | --- | --- |
| +xx | 0.401 | 0.140 | 0.088 | −0.027 | 0.013 | −0.033 | 0.103 | 0.056 |
| −xx | −0.418 | −0.147 | −0.094 | 0.029 | −0.013 | 0.032 | 0.106 | 0.044 |
| +yy | 0.140 | 0.481 | 0.141 | 0.022 | −0.010 | −0.032 | 0.122 | 0.031 |
| −yy | −0.147 | −0.496 | −0.149 | −0.027 | 0.013 | 0.030 | 0.125 | 0.032 |
| +zz | 0.087 | 0.142 | 0.432 | 0.057 | −0.032 | −0.002 | 0.111 | 0.043 |
| −zz | −0.095 | −0.148 | −0.452 | −0.063 | 0.032 | −0.002 | 0.114 | 0.042 |
| +yz | −0.029 | 0.023 | 0.059 | 0.134 | −0.011 | −0.014 | 0.036 | 0.030 |
| −yz | 0.026 | −0.025 | −0.061 | −0.135 | 0.014 | 0.010 | 0.036 | 0.031 |
| +xz | 0.011 | −0.009 | −0.033 | −0.014 | 0.092 | −0.007 | 0.025 | 0.060 |
| −xz | −0.015 | 0.016 | 0.028 | 0.010 | −0.082 | −0.005 | 0.024 | 0.059 |
| +xy | −0.037 | −0.028 | −0.006 | −0.016 | 0.006 | 0.134 | 0.037 | 0.026 |
| −xy | 0.030 | 0.032 | −0.003 | 0.011 | 0.008 | −0.149 | 0.039 | 0.026 |

Each column of the stiffness is the difference between two such stresses over 0.012. So C₁₁ = (0.401 − (−0.418))/0.012 = 68.3 GPa. Making the matrix symmetric and giving it the relaxed structure's symmetry changes no entry by more than 0.2 GPa.

| C (GPa) | xx | yy | zz | yz | xz | xy |
| --- | --- | --- | --- | --- | --- | --- |
| xx | 68.3 | 23.9 | 15.2 | −4.6 | 2.2 | −5.5 |
| yy | 23.9 | 81.4 | 24.2 | 4.0 | −2.0 | −5.1 |
| zz | 15.2 | 24.2 | 73.7 | 10.0 | −5.2 | −0.2 |
| yz | −4.6 | 4.0 | 10.0 | 22.4 | −2.0 | −2.1 |
| xz | 2.2 | −2.0 | −5.2 | −2.0 | 14.4 | −0.1 |
| xy | −5.5 | −5.1 | −0.2 | −2.1 | −0.1 | 23.6 |

Its least eigenvalue is 13.7 GPa, so it resists every strain. Its inverse is the compliance S, and one over the sum of S's upper left nine entries is the static bulk modulus under even pressure, 37.4 GPa.

#### Grüneisen parameters

The force constants were calculated again in each of the twelve strained cells. A mode with eigenvector e and angular frequency ω then has γᵢ = −⟨e|∂D/∂εᵢ|e⟩/(2ω²) = −∂ln ω/∂εᵢ, where D is the dynamical matrix, and its volume parameter is the mean of γ along x, y and z. The optical modes at Γ are these. Modes within 0.005 THz share their mean. No separate long-range electric term is added to the phonons, so the splitting of longitudinal from transverse optical modes is missing at Γ and rough near it.

| Mode | THz | Mostly | γ xx | γ yy | γ zz | γ volume |
| --- | --- | --- | --- | --- | --- | --- |
| 4 | 0.94 | F 82% | 0.28 | 1.61 | 0.27 | 0.72 |
| 5 | 1.17 | F 86% | 12.89 | 1.69 | 8.10 | 7.56 |
| 6 | 1.38 | F 68% | 3.77 | −0.57 | 2.71 | 1.97 |
| 7 | 1.45 | F 61% | 1.45 | 0.14 | 1.41 | 1.00 |
| 8 | 1.53 | F 68% | 3.95 | −2.62 | 4.81 | 2.05 |
| 9 | 1.56 | F 78% | 0.16 | −0.46 | 1.20 | 0.30 |
| 10 | 1.83 | F 70% | 3.06 | −6.01 | 4.03 | 0.36 |
| 11 | 1.83 | F 74% | −0.21 | 0.42 | 2.08 | 0.77 |
| 12 | 2.04 | F 78% | −0.43 | −1.69 | 2.67 | 0.18 |
| 13 | 2.12 | F 73% | 1.73 | 0.97 | 1.66 | 1.45 |
| 14 | 2.20 | F 73% | 1.10 | 2.28 | 2.05 | 1.81 |
| 15 | 2.28 | F 69% | 0.93 | −0.11 | 2.08 | 0.97 |
| 16 | 2.34 | F 70% | 1.09 | 0.48 | 2.52 | 1.36 |
| 17 | 2.43 | F 78% | 1.76 | 0.86 | 2.66 | 1.76 |
| 18 | 2.58 | F 75% | 1.87 | 0.67 | 2.63 | 1.72 |
| 19 | 2.66 | F 79% | 1.59 | 0.78 | 1.32 | 1.23 |
| 20 | 2.79 | F 79% | 1.46 | 0.15 | 2.18 | 1.26 |
| 21 | 2.79 | F 75% | 0.59 | 0.83 | 1.45 | 0.95 |
| 22 | 2.88 | F 67% | 1.06 | 0.08 | 1.12 | 0.75 |
| 23 | 2.93 | F 87% | 1.57 | 0.38 | 0.92 | 0.96 |
| 24 | 3.12 | F 80% | 0.37 | 2.32 | 1.36 | 1.35 |
| 25 | 3.18 | F 78% | 0.97 | 0.21 | 1.00 | 0.73 |
| 26 | 3.23 | F 79% | 1.39 | 1.45 | 1.31 | 1.39 |
| 27 | 3.32 | F 88% | 1.12 | 1.64 | 2.12 | 1.62 |
| 28 | 3.46 | F 82% | 2.00 | 1.19 | 1.57 | 1.58 |
| 29 | 3.63 | F 69% | 0.53 | 0.51 | 0.89 | 0.65 |
| 30 | 3.69 | F 79% | 1.43 | 1.60 | 1.57 | 1.53 |
| 31 | 3.83 | F 81% | 0.67 | 1.12 | 1.42 | 1.07 |
| 32 | 3.89 | F 76% | 1.18 | 1.50 | 0.64 | 1.11 |
| 33 | 3.91 | F 70% | 0.63 | 0.66 | 0.56 | 0.62 |
| 34 | 4.08 | F 88% | 0.37 | 0.70 | 1.09 | 0.72 |
| 35 | 4.12 | F 82% | 0.16 | 0.26 | 0.84 | 0.42 |
| 36 | 4.18 | F 77% | 0.78 | 0.66 | 1.25 | 0.90 |
| 37 | 4.29 | F 74% | −0.08 | 0.45 | 0.42 | 0.26 |
| 38 | 4.32 | F 84% | 0.58 | 0.44 | 1.25 | 0.76 |
| 39 | 4.40 | F 78% | 0.47 | 0.65 | 0.57 | 0.56 |
| 40 | 4.49 | F 79% | 0.23 | 0.76 | 0.57 | 0.52 |
| 41 | 4.56 | F 78% | 0.48 | 0.66 | 0.52 | 0.55 |
| 42 | 4.62 | F 76% | 0.91 | 0.70 | 1.19 | 0.93 |
| 43 | 4.64 | F 88% | 0.16 | 0.07 | 0.52 | 0.25 |
| 44 | 4.72 | F 79% | 1.34 | 0.56 | 0.78 | 0.89 |
| 45 | 4.88 | F 78% | 0.13 | 0.54 | 0.58 | 0.42 |
| 46 | 4.94 | F 70% | 0.30 | 0.92 | 0.41 | 0.54 |
| 47 | 5.02 | F 80% | 0.68 | 0.19 | 0.81 | 0.56 |
| 48 | 5.13 | F 80% | −0.03 | 0.45 | 0.40 | 0.27 |
| 49 | 5.21 | F 81% | 0.43 | 0.06 | 0.27 | 0.25 |
| 50 | 5.31 | F 78% | 0.38 | 0.30 | 0.32 | 0.33 |
| 51 | 5.41 | F 78% | 0.29 | 0.38 | 0.46 | 0.38 |
| 52 | 5.48 | F 77% | −0.28 | 0.08 | 0.20 | 0.00 |
| 53 | 5.55 | F 75% | −0.10 | 0.42 | 0.49 | 0.27 |
| 54 | 5.60 | F 74% | 0.64 | 0.64 | 0.87 | 0.72 |
| 55 | 5.67 | F 79% | 0.52 | 0.31 | 0.65 | 0.49 |
| 56 | 5.71 | F 74% | 0.32 | 0.75 | 0.41 | 0.50 |
| 57 | 5.74 | F 74% | 0.36 | 0.39 | 0.64 | 0.46 |
| 58 | 5.85 | F 76% | 0.38 | 0.63 | 0.15 | 0.39 |
| 59 | 5.93 | F 65% | 0.26 | 0.62 | 0.25 | 0.38 |
| 60 | 5.99 | F 82% | 0.62 | 1.05 | 0.48 | 0.72 |
| 61 | 6.04 | F 80% | 0.42 | −0.19 | 0.50 | 0.24 |
| 62 | 6.08 | F 79% | 0.87 | 0.56 | 0.30 | 0.58 |
| 63 | 6.19 | F 82% | 0.83 | 0.57 | 0.23 | 0.54 |
| 64 | 6.22 | F 77% | 0.73 | 0.63 | 0.81 | 0.73 |
| 65 | 6.30 | F 80% | 0.64 | 0.44 | 0.47 | 0.52 |
| 66 | 6.33 | F 87% | 0.66 | −0.35 | 0.47 | 0.26 |
| 67 | 6.41 | F 76% | 0.05 | 0.38 | 0.35 | 0.26 |
| 68 | 6.53 | F 87% | 0.41 | −0.10 | 0.35 | 0.22 |
| 69 | 6.69 | F 64% | 0.46 | 0.21 | 0.17 | 0.28 |
| 70 | 6.73 | F 82% | 0.50 | 0.27 | 0.34 | 0.37 |
| 71 | 6.77 | F 85% | 0.66 | 0.62 | 0.85 | 0.71 |
| 72 | 6.84 | F 78% | 0.78 | 0.28 | 0.42 | 0.49 |
| 73 | 6.90 | F 73% | 0.04 | 0.35 | 0.56 | 0.32 |
| 74 | 6.96 | F 86% | 0.46 | 0.51 | 0.51 | 0.49 |
| 75 | 7.02 | F 84% | 0.63 | 0.63 | 0.64 | 0.63 |
| 76 | 7.11 | F 67% | 0.15 | 0.50 | 0.54 | 0.40 |
| 77 | 7.17 | F 80% | 0.45 | 0.31 | 0.41 | 0.39 |
| 78 | 7.31 | F 90% | 0.54 | 0.37 | 0.37 | 0.42 |
| 79 | 7.39 | F 83% | 0.53 | 0.29 | 0.19 | 0.33 |
| 80 | 7.44 | F 81% | 0.46 | 0.35 | 0.53 | 0.45 |
| 81 | 7.51 | F 78% | 0.74 | 0.35 | 0.63 | 0.57 |
| 82 | 7.68 | F 86% | 0.52 | 0.39 | 0.57 | 0.49 |
| 83 | 7.70 | F 76% | 0.65 | 0.42 | 0.18 | 0.42 |
| 84 | 7.77 | F 79% | 0.61 | 0.42 | 0.81 | 0.61 |
| 85 | 7.83 | F 86% | 0.69 | 0.45 | 0.72 | 0.62 |
| 86 | 7.88 | F 83% | 0.81 | 0.62 | 0.99 | 0.80 |
| 87 | 7.96 | F 82% | 0.86 | −0.01 | 0.58 | 0.48 |
| 88 | 8.11 | F 75% | 0.51 | 0.32 | 0.39 | 0.41 |
| 89 | 8.14 | F 84% | 0.51 | 0.67 | 0.34 | 0.51 |
| 90 | 8.17 | F 80% | 0.97 | 0.45 | 0.79 | 0.74 |
| 91 | 8.24 | F 90% | 0.81 | 0.09 | 0.88 | 0.59 |
| 92 | 8.31 | F 83% | 0.90 | 0.41 | 0.53 | 0.61 |
| 93 | 8.41 | F 79% | 0.59 | 0.50 | 0.46 | 0.52 |
| 94 | 8.56 | F 88% | 0.90 | 0.30 | 0.52 | 0.58 |
| 95 | 8.60 | F 90% | 0.66 | 0.56 | 0.92 | 0.71 |
| 96 | 8.69 | F 84% | 0.94 | 0.48 | 0.68 | 0.70 |
| 97 | 8.76 | F 83% | 0.72 | 0.29 | 0.54 | 0.51 |
| 98 | 8.90 | F 78% | 0.63 | 0.47 | 0.40 | 0.50 |
| 99 | 8.99 | F 82% | 0.87 | 0.39 | 0.63 | 0.63 |
| 100 | 9.04 | F 82% | 0.62 | 0.45 | 0.50 | 0.52 |
| 101 | 9.06 | F 74% | 1.07 | 0.44 | 0.92 | 0.81 |
| 102 | 9.20 | F 71% | 0.43 | 0.53 | 0.55 | 0.50 |
| 103 | 9.23 | F 80% | 0.88 | 0.63 | 0.59 | 0.70 |
| 104 | 9.32 | F 81% | 0.83 | 1.06 | 0.48 | 0.79 |
| 105 | 9.38 | F 79% | 0.71 | 0.59 | 0.93 | 0.75 |
| 106 | 9.45 | F 79% | 0.61 | 0.60 | 0.37 | 0.53 |
| 107 | 9.53 | F 74% | 0.75 | 0.37 | 0.56 | 0.56 |
| 108 | 9.57 | F 78% | 0.80 | 0.48 | 0.69 | 0.65 |
| 109 | 9.81 | F 84% | 0.90 | 0.93 | 0.60 | 0.81 |
| 110 | 9.86 | F 71% | 0.85 | 0.84 | 0.65 | 0.78 |
| 111 | 9.90 | F 68% | 0.58 | 1.10 | 0.45 | 0.71 |
| 112 | 10.05 | F 72% | 0.63 | 1.03 | 0.58 | 0.75 |
| 113 | 10.20 | F 63% | 0.94 | 0.59 | 0.59 | 0.71 |
| 114 | 10.41 | F 61% | 0.51 | 0.57 | 0.70 | 0.60 |
| 115 | 10.47 | F 88% | 0.56 | 1.11 | 0.46 | 0.71 |
| 116 | 10.53 | F 64% | 0.68 | 0.60 | 0.73 | 0.67 |
| 117 | 10.76 | F 68% | 0.60 | 0.90 | 0.78 | 0.76 |
| 118 | 10.78 | F 67% | 0.79 | 0.93 | 0.77 | 0.83 |
| 119 | 10.90 | F 70% | 0.48 | 0.87 | 0.51 | 0.62 |
| 120 | 11.11 | F 71% | 0.57 | 0.96 | 0.36 | 0.63 |
| 121 | 11.38 | F 81% | 0.68 | 1.20 | 0.69 | 0.86 |
| 122 | 11.57 | F 74% | 1.41 | 1.55 | 0.73 | 1.23 |
| 123 | 11.85 | F 80% | 0.79 | 1.12 | 0.45 | 0.79 |
| 124 | 12.06 | F 92% | 1.16 | 1.72 | 0.52 | 1.13 |
| 125 | 12.27 | F 57% | 0.68 | 0.11 | 0.74 | 0.51 |
| 126 | 12.36 | F 45% | 0.43 | 0.96 | 1.69 | 1.03 |
| 127 | 13.03 | F 81% | 2.05 | 3.33 | 0.18 | 1.85 |
| 128 | 13.14 | F 69% | 0.85 | 0.32 | 0.57 | 0.58 |
| 129 | 13.51 | F 92% | 1.04 | 0.96 | 1.04 | 1.02 |
| 130 | 13.65 | F 93% | 0.73 | 1.66 | 0.52 | 0.97 |
| 131 | 14.00 | F 96% | 0.73 | 0.99 | 0.83 | 0.85 |
| 132 | 14.25 | F 93% | 0.57 | 0.20 | 0.44 | 0.40 |
| 133 | 14.49 | F 90% | 0.79 | 0.64 | 0.64 | 0.69 |
| 134 | 14.55 | F 90% | 0.79 | 1.03 | 0.96 | 0.93 |
| 135 | 14.80 | F 91% | 0.53 | 0.78 | 0.90 | 0.74 |
| 136 | 14.93 | F 92% | 0.50 | 0.94 | 0.92 | 0.79 |
| 137 | 15.16 | F 81% | 1.24 | 0.98 | 0.37 | 0.86 |
| 138 | 15.44 | F 83% | 0.17 | 0.60 | 0.82 | 0.53 |
| 139 | 15.80 | F 97% | 0.23 | 0.52 | 0.67 | 0.48 |
| 140 | 16.04 | F 88% | 0.45 | 0.70 | 0.70 | 0.62 |
| 141 | 16.22 | F 91% | 0.33 | 0.26 | 0.45 | 0.35 |
| 142 | 16.41 | F 89% | 0.43 | 0.32 | 0.59 | 0.45 |
| 143 | 16.67 | F 92% | 0.25 | 0.32 | 0.53 | 0.37 |
| 144 | 17.16 | F 84% | 0.33 | 0.84 | 0.65 | 0.61 |
| 145 | 17.56 | F 84% | 0.07 | 0.46 | 0.74 | 0.42 |
| 146 | 17.85 | F 90% | 0.36 | 0.72 | 0.47 | 0.52 |
| 147 | 18.04 | F 87% | 0.48 | 0.56 | 0.44 | 0.49 |
| 148 | 18.47 | F 89% | 0.32 | 0.26 | 0.28 | 0.29 |
| 149 | 18.67 | F 90% | 0.06 | 0.32 | 0.66 | 0.35 |
| 150 | 18.86 | F 79% | −0.04 | 0.19 | 0.47 | 0.21 |
| 151 | 19.29 | F 86% | 0.15 | 0.18 | 0.47 | 0.27 |
| 152 | 19.67 | F 92% | 0.18 | 0.14 | 0.38 | 0.24 |
| 153 | 19.97 | F 88% | 0.19 | 0.16 | 0.31 | 0.22 |
| 154 | 20.10 | F 92% | 0.35 | 0.35 | 0.30 | 0.33 |
| 155 | 20.40 | F 85% | 0.15 | 0.26 | 0.33 | 0.24 |
| 156 | 20.44 | F 91% | 0.06 | 0.11 | 0.17 | 0.11 |
| 157 | 20.48 | F 84% | 0.16 | −0.05 | 0.16 | 0.09 |
| 158 | 20.76 | F 85% | 0.04 | 0.18 | 0.25 | 0.16 |
| 159 | 21.43 | F 87% | 0.15 | 0.22 | 0.18 | 0.18 |
| 160 | 21.45 | F 86% | 0.12 | 0.23 | 0.20 | 0.19 |
| 161 | 21.86 | F 74% | 0.13 | 0.09 | 0.09 | 0.10 |
| 162 | 22.26 | F 67% | 0.03 | 0.03 | −0.01 | 0.02 |
| 163 | 22.59 | F 72% | −0.15 | 0.06 | 0.16 | 0.02 |
| 164 | 22.98 | F 73% | 0.12 | −0.01 | 0.18 | 0.10 |
| 165 | 23.09 | F 74% | 0.21 | 0.13 | 0.13 | 0.15 |
| 166 | 23.49 | F 69% | 0.01 | 0.07 | 0.03 | 0.04 |
| 167 | 24.52 | F 62% | 0.19 | −0.02 | −0.08 | 0.03 |
| 168 | 24.88 | F 59% | 0.07 | 0.05 | 0.00 | 0.04 |

Over the whole mesh, with the branches numbered by frequency at each wave vector:

| Branch | Range (THz) | Mean γ | Its standard deviation | Heat capacity at 300 K (k) | Mostly |
| --- | --- | --- | --- | --- | --- |
| 1 | 0.22 to 1.19 | −0.06 | 1.67 | 0.998 | F 70% |
| 2 | 0.33 to 1.51 | 1.67 | 0.90 | 0.997 | F 63% |
| 3 | 0.54 to 1.66 | 1.42 | 0.99 | 0.996 | F 69% |
| 4 | 0.98 to 1.74 | 1.74 | 1.31 | 0.996 | F 68% |
| 5 | 1.14 to 1.81 | 1.74 | 1.32 | 0.995 | F 67% |
| 6 | 1.20 to 1.92 | 1.41 | 0.77 | 0.994 | F 68% |
| 7 | 1.33 to 2.05 | 1.10 | 0.54 | 0.994 | F 65% |
| 8 | 1.47 to 2.11 | 1.07 | 0.52 | 0.993 | F 65% |
| 9 | 1.57 to 2.19 | 0.96 | 0.54 | 0.992 | F 67% |
| 10 | 1.72 to 2.34 | 0.96 | 0.40 | 0.991 | F 67% |
| 11 | 1.82 to 2.41 | 1.00 | 0.35 | 0.990 | F 67% |
| 12 | 1.98 to 2.54 | 0.88 | 0.35 | 0.989 | F 67% |
| 13 | 2.02 to 2.61 | 0.92 | 0.37 | 0.988 | F 68% |
| 14 | 2.14 to 2.67 | 1.02 | 0.40 | 0.988 | F 69% |
| 15 | 2.24 to 2.76 | 1.00 | 0.37 | 0.987 | F 71% |
| 16 | 2.34 to 2.82 | 1.01 | 0.34 | 0.986 | F 71% |
| 17 | 2.43 to 2.88 | 1.15 | 0.41 | 0.985 | F 72% |
| 18 | 2.51 to 2.96 | 1.08 | 0.39 | 0.984 | F 75% |
| 19 | 2.59 to 3.05 | 0.96 | 0.39 | 0.983 | F 76% |
| 20 | 2.73 to 3.17 | 0.88 | 0.34 | 0.982 | F 76% |
| 21 | 2.80 to 3.22 | 0.88 | 0.27 | 0.981 | F 77% |
| 22 | 2.85 to 3.32 | 0.85 | 0.26 | 0.980 | F 78% |
| 23 | 2.95 to 3.36 | 0.82 | 0.25 | 0.979 | F 77% |
| 24 | 3.04 to 3.45 | 0.82 | 0.26 | 0.977 | F 78% |
| 25 | 3.13 to 3.60 | 0.74 | 0.31 | 0.976 | F 77% |
| 26 | 3.20 to 3.65 | 0.83 | 0.32 | 0.975 | F 75% |
| 27 | 3.33 to 3.77 | 0.85 | 0.32 | 0.974 | F 77% |
| 28 | 3.40 to 3.84 | 0.81 | 0.28 | 0.972 | F 78% |
| 29 | 3.54 to 3.88 | 0.79 | 0.21 | 0.971 | F 76% |
| 30 | 3.62 to 3.97 | 0.82 | 0.31 | 0.969 | F 76% |
| 31 | 3.73 to 4.08 | 0.82 | 0.24 | 0.968 | F 76% |
| 32 | 3.80 to 4.16 | 0.79 | 0.25 | 0.967 | F 76% |
| 33 | 3.89 to 4.23 | 0.76 | 0.22 | 0.965 | F 78% |
| 34 | 4.02 to 4.33 | 0.73 | 0.20 | 0.964 | F 78% |
| 35 | 4.12 to 4.36 | 0.66 | 0.23 | 0.963 | F 77% |
| 36 | 4.18 to 4.45 | 0.62 | 0.18 | 0.961 | F 78% |
| 37 | 4.25 to 4.51 | 0.62 | 0.18 | 0.960 | F 80% |
| 38 | 4.28 to 4.56 | 0.60 | 0.16 | 0.959 | F 79% |
| 39 | 4.35 to 4.62 | 0.57 | 0.14 | 0.958 | F 79% |
| 40 | 4.44 to 4.72 | 0.61 | 0.15 | 0.957 | F 79% |
| 41 | 4.52 to 4.81 | 0.65 | 0.13 | 0.955 | F 77% |
| 42 | 4.58 to 4.87 | 0.64 | 0.13 | 0.954 | F 78% |
| 43 | 4.65 to 4.95 | 0.61 | 0.15 | 0.953 | F 77% |
| 44 | 4.72 to 5.01 | 0.64 | 0.17 | 0.951 | F 76% |
| 45 | 4.79 to 5.11 | 0.55 | 0.18 | 0.950 | F 76% |
| 46 | 4.87 to 5.15 | 0.57 | 0.16 | 0.948 | F 77% |
| 47 | 5.01 to 5.20 | 0.55 | 0.12 | 0.947 | F 79% |
| 48 | 5.06 to 5.23 | 0.54 | 0.16 | 0.945 | F 80% |
| 49 | 5.16 to 5.29 | 0.55 | 0.16 | 0.944 | F 79% |
| 50 | 5.24 to 5.36 | 0.53 | 0.18 | 0.942 | F 79% |
| 51 | 5.30 to 5.43 | 0.50 | 0.16 | 0.941 | F 80% |
| 52 | 5.36 to 5.49 | 0.44 | 0.21 | 0.940 | F 80% |
| 53 | 5.43 to 5.56 | 0.47 | 0.20 | 0.938 | F 80% |
| 54 | 5.50 to 5.64 | 0.49 | 0.16 | 0.936 | F 79% |
| 55 | 5.57 to 5.71 | 0.48 | 0.12 | 0.935 | F 80% |
| 56 | 5.61 to 5.79 | 0.47 | 0.11 | 0.933 | F 80% |
| 57 | 5.70 to 5.85 | 0.44 | 0.13 | 0.932 | F 79% |
| 58 | 5.75 to 5.89 | 0.46 | 0.09 | 0.931 | F 78% |
| 59 | 5.81 to 5.96 | 0.45 | 0.12 | 0.929 | F 79% |
| 60 | 5.91 to 6.02 | 0.46 | 0.11 | 0.927 | F 80% |
| 61 | 5.99 to 6.09 | 0.40 | 0.10 | 0.926 | F 79% |
| 62 | 6.04 to 6.18 | 0.40 | 0.12 | 0.924 | F 80% |
| 63 | 6.13 to 6.24 | 0.39 | 0.12 | 0.922 | F 80% |
| 64 | 6.20 to 6.30 | 0.42 | 0.12 | 0.921 | F 80% |
| 65 | 6.26 to 6.38 | 0.43 | 0.10 | 0.919 | F 80% |
| 66 | 6.33 to 6.46 | 0.43 | 0.10 | 0.917 | F 79% |
| 67 | 6.40 to 6.56 | 0.42 | 0.10 | 0.915 | F 79% |
| 68 | 6.46 to 6.62 | 0.42 | 0.11 | 0.913 | F 80% |
| 69 | 6.55 to 6.70 | 0.43 | 0.10 | 0.912 | F 79% |
| 70 | 6.59 to 6.74 | 0.41 | 0.10 | 0.910 | F 80% |
| 71 | 6.66 to 6.80 | 0.43 | 0.12 | 0.908 | F 80% |
| 72 | 6.77 to 6.88 | 0.46 | 0.09 | 0.907 | F 80% |
| 73 | 6.82 to 6.95 | 0.47 | 0.09 | 0.905 | F 79% |
| 74 | 6.86 to 7.04 | 0.50 | 0.09 | 0.903 | F 81% |
| 75 | 6.94 to 7.09 | 0.50 | 0.08 | 0.901 | F 81% |
| 76 | 6.99 to 7.21 | 0.45 | 0.11 | 0.899 | F 82% |
| 77 | 7.12 to 7.39 | 0.49 | 0.10 | 0.896 | F 82% |
| 78 | 7.21 to 7.42 | 0.45 | 0.08 | 0.894 | F 85% |
| 79 | 7.27 to 7.46 | 0.48 | 0.08 | 0.892 | F 84% |
| 80 | 7.37 to 7.57 | 0.48 | 0.09 | 0.889 | F 81% |
| 81 | 7.45 to 7.62 | 0.50 | 0.09 | 0.887 | F 81% |
| 82 | 7.50 to 7.71 | 0.50 | 0.08 | 0.885 | F 82% |
| 83 | 7.54 to 7.79 | 0.50 | 0.08 | 0.883 | F 82% |
| 84 | 7.59 to 7.84 | 0.52 | 0.09 | 0.882 | F 82% |
| 85 | 7.69 to 7.91 | 0.52 | 0.09 | 0.880 | F 83% |
| 86 | 7.75 to 8.01 | 0.59 | 0.11 | 0.878 | F 84% |
| 87 | 7.89 to 8.06 | 0.60 | 0.10 | 0.875 | F 84% |
| 88 | 7.93 to 8.14 | 0.55 | 0.10 | 0.873 | F 84% |
| 89 | 8.00 to 8.23 | 0.55 | 0.08 | 0.871 | F 83% |
| 90 | 8.07 to 8.29 | 0.54 | 0.09 | 0.869 | F 82% |
| 91 | 8.12 to 8.36 | 0.53 | 0.09 | 0.867 | F 83% |
| 92 | 8.27 to 8.42 | 0.54 | 0.10 | 0.864 | F 84% |
| 93 | 8.33 to 8.50 | 0.50 | 0.12 | 0.862 | F 84% |
| 94 | 8.40 to 8.57 | 0.56 | 0.09 | 0.859 | F 84% |
| 95 | 8.48 to 8.65 | 0.64 | 0.09 | 0.857 | F 81% |
| 96 | 8.57 to 8.73 | 0.63 | 0.08 | 0.855 | F 80% |
| 97 | 8.68 to 8.81 | 0.67 | 0.10 | 0.852 | F 80% |
| 98 | 8.76 to 8.90 | 0.64 | 0.09 | 0.849 | F 80% |
| 99 | 8.83 to 8.97 | 0.60 | 0.07 | 0.847 | F 81% |
| 100 | 8.89 to 9.08 | 0.57 | 0.07 | 0.844 | F 83% |
| 101 | 9.02 to 9.15 | 0.60 | 0.07 | 0.841 | F 81% |
| 102 | 9.12 to 9.24 | 0.66 | 0.07 | 0.838 | F 79% |
| 103 | 9.21 to 9.34 | 0.53 | 0.11 | 0.835 | F 78% |
| 104 | 9.27 to 9.42 | 0.61 | 0.09 | 0.833 | F 80% |
| 105 | 9.36 to 9.48 | 0.72 | 0.09 | 0.831 | F 82% |
| 106 | 9.41 to 9.58 | 0.64 | 0.10 | 0.828 | F 79% |
| 107 | 9.48 to 9.71 | 0.73 | 0.10 | 0.825 | F 76% |
| 108 | 9.58 to 9.78 | 0.73 | 0.10 | 0.822 | F 76% |
| 109 | 9.73 to 9.91 | 0.73 | 0.07 | 0.818 | F 75% |
| 110 | 9.81 to 9.97 | 0.68 | 0.07 | 0.816 | F 72% |
| 111 | 9.90 to 10.05 | 0.62 | 0.15 | 0.812 | F 76% |
| 112 | 10.00 to 10.23 | 0.71 | 0.11 | 0.808 | F 73% |
| 113 | 10.11 to 10.35 | 0.74 | 0.06 | 0.804 | F 69% |
| 114 | 10.28 to 10.53 | 0.70 | 0.07 | 0.797 | F 67% |
| 115 | 10.45 to 10.61 | 0.70 | 0.07 | 0.794 | F 69% |
| 116 | 10.53 to 10.68 | 0.68 | 0.06 | 0.791 | F 69% |
| 117 | 10.64 to 10.86 | 0.71 | 0.06 | 0.786 | F 69% |
| 118 | 10.76 to 11.07 | 0.69 | 0.08 | 0.781 | F 72% |
| 119 | 10.93 to 11.19 | 0.72 | 0.07 | 0.775 | F 67% |
| 120 | 11.11 to 11.31 | 0.72 | 0.12 | 0.769 | F 76% |
| 121 | 11.31 to 11.51 | 0.82 | 0.13 | 0.763 | F 75% |
| 122 | 11.57 to 11.91 | 1.10 | 0.07 | 0.753 | F 71% |
| 123 | 11.81 to 12.02 | 0.96 | 0.13 | 0.745 | F 82% |
| 124 | 11.98 to 12.27 | 0.93 | 0.19 | 0.737 | F 73% |
| 125 | 12.27 to 12.43 | 0.99 | 0.21 | 0.729 | F 53% |
| 126 | 12.36 to 12.80 | 1.16 | 0.26 | 0.722 | F 67% |
| 127 | 12.83 to 13.14 | 1.31 | 0.20 | 0.704 | F 76% |
| 128 | 13.16 to 13.45 | 0.85 | 0.11 | 0.695 | F 73% |
| 129 | 13.51 to 13.89 | 1.01 | 0.05 | 0.680 | F 91% |
| 130 | 13.66 to 14.08 | 0.93 | 0.05 | 0.672 | F 92% |
| 131 | 13.97 to 14.21 | 0.91 | 0.06 | 0.666 | F 93% |
| 132 | 14.21 to 14.55 | 0.63 | 0.15 | 0.656 | F 92% |
| 133 | 14.33 to 14.73 | 0.63 | 0.10 | 0.651 | F 93% |
| 134 | 14.52 to 14.85 | 0.86 | 0.05 | 0.643 | F 90% |
| 135 | 14.80 to 14.98 | 0.76 | 0.06 | 0.636 | F 91% |
| 136 | 14.96 to 15.24 | 0.70 | 0.11 | 0.629 | F 87% |
| 137 | 15.11 to 15.52 | 0.68 | 0.08 | 0.620 | F 86% |
| 138 | 15.44 to 15.75 | 0.51 | 0.09 | 0.609 | F 85% |
| 139 | 15.78 to 15.97 | 0.47 | 0.04 | 0.600 | F 93% |
| 140 | 15.93 to 16.19 | 0.52 | 0.08 | 0.593 | F 90% |
| 141 | 16.20 to 16.40 | 0.34 | 0.10 | 0.583 | F 88% |
| 142 | 16.38 to 16.84 | 0.50 | 0.07 | 0.571 | F 89% |
| 143 | 16.71 to 17.05 | 0.47 | 0.11 | 0.561 | F 88% |
| 144 | 17.03 to 17.50 | 0.46 | 0.11 | 0.552 | F 86% |
| 145 | 17.51 to 17.72 | 0.43 | 0.03 | 0.537 | F 87% |
| 146 | 17.70 to 17.93 | 0.48 | 0.03 | 0.529 | F 88% |
| 147 | 17.92 to 18.16 | 0.49 | 0.04 | 0.521 | F 88% |
| 148 | 18.16 to 18.49 | 0.31 | 0.06 | 0.509 | F 88% |
| 149 | 18.47 to 18.75 | 0.36 | 0.07 | 0.502 | F 88% |
| 150 | 18.59 to 19.09 | 0.35 | 0.07 | 0.495 | F 79% |
| 151 | 18.91 to 19.49 | 0.27 | 0.02 | 0.483 | F 89% |
| 152 | 19.33 to 19.77 | 0.19 | 0.02 | 0.470 | F 91% |
| 153 | 19.58 to 19.99 | 0.29 | 0.03 | 0.462 | F 93% |
| 154 | 19.70 to 20.24 | 0.31 | 0.03 | 0.456 | F 88% |
| 155 | 19.98 to 20.42 | 0.22 | 0.06 | 0.447 | F 91% |
| 156 | 20.32 to 20.50 | 0.13 | 0.02 | 0.441 | F 88% |
| 157 | 20.49 to 20.72 | 0.13 | 0.03 | 0.435 | F 84% |
| 158 | 20.70 to 20.87 | 0.16 | 0.03 | 0.428 | F 82% |
| 159 | 21.34 to 21.45 | 0.18 | 0.02 | 0.409 | F 83% |
| 160 | 21.45 to 21.61 | 0.15 | 0.02 | 0.405 | F 93% |
| 161 | 21.84 to 21.95 | 0.08 | 0.02 | 0.392 | F 73% |
| 162 | 22.28 to 22.51 | 0.01 | 0.01 | 0.376 | F 71% |
| 163 | 22.59 to 22.81 | 0.06 | 0.04 | 0.369 | F 69% |
| 164 | 22.95 to 23.03 | 0.09 | 0.07 | 0.360 | F 75% |
| 165 | 23.11 to 23.29 | 0.14 | 0.05 | 0.353 | F 70% |
| 166 | 23.33 to 23.59 | 0.03 | 0.02 | 0.347 | F 69% |
| 167 | 24.12 to 24.61 | 0.01 | 0.01 | 0.321 | F 61% |
| 168 | 24.90 to 25.53 | 0.02 | 0.02 | 0.297 | F 59% |

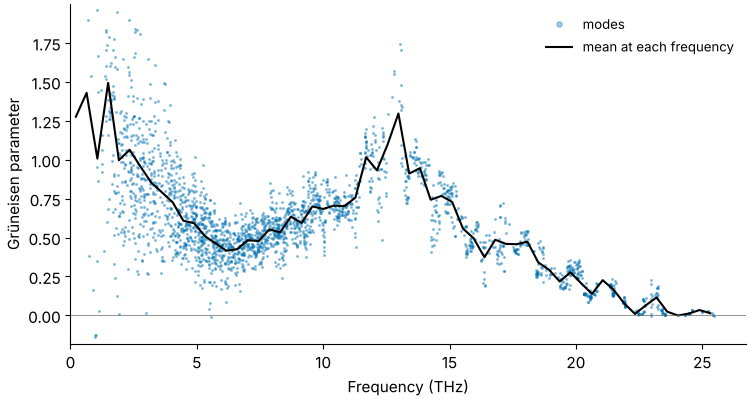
The volume Grüneisen parameters of 2,500 modes of F3 picked at random from the mesh, of which 24 lie outside the plot. A positive one softens as the crystal swells. Modes with a negative one hold 0.8% of the heat capacity at 300 K.

#### Expansion to first order

Warming at a fixed cell builds up a thermal pressure, positive in compression, whose slope with temperature is Σ c·γᵢ/V over the modes, where c is a mode's heat capacity. Letting the cell yield turns that into α = S·Σ c·γ/V. At 300 K, Cv = 2.4258 k per atom and V = 13.213 Å³ per atom, so Cv/V = 2.5347 MPa/K.

| Direction | γ, weighted by heat capacity | Thermal pressure's slope (MPa/K) | α (10⁻⁶/K) |
| --- | --- | --- | --- |
| xx | 0.701 | 1.776 | 24.71 |
| yy | 0.583 | 1.478 | 7.74 |
| zz | 0.697 | 1.767 | 12.69 |
| yz | 0.112 | 0.285 | 10.70 |
| xz | −0.205 | −0.520 | −32.31 |
| xy | 0.213 | 0.539 | 31.04 |

The first three add up to a volume coefficient of 45.1×10⁻⁶/K, and the shears are engineering strains. The tensor's principal values are −9.8, 15.6, 39.4×10⁻⁶/K. Zero-point motion alone swells the static cell by 0.93% in volume. The heat capacity at constant pressure adds T·V·α·C·α, which is 0.0328 k per atom at 300 K.

| T (K) | γ = αBV/Cv | α along a (10⁻⁶/K) | along b | along c | α volume | Volume over the static one (%) | Cp (J/(K mol of atoms)) |
| --- | --- | --- | --- | --- | --- | --- | --- |
| 30 | 1.138 | 5.48 | −1.68 | 2.53 | 6.47 | 0.941 | 1.695 |
| 40 | 1.036 | 7.61 | −2.04 | 3.90 | 9.80 | 0.949 | 2.819 |
| 50 | 0.954 | 9.43 | −2.13 | 5.18 | 12.90 | 0.961 | 4.034 |
| 75 | 0.827 | 13.12 | −1.77 | 7.94 | 19.70 | 1.002 | 7.110 |
| 100 | 0.769 | 15.98 | −1.03 | 10.16 | 25.36 | 1.058 | 9.858 |
| 125 | 0.738 | 18.22 | −0.22 | 11.91 | 30.01 | 1.128 | 12.157 |
| 150 | 0.719 | 19.95 | 0.55 | 13.29 | 33.77 | 1.208 | 14.058 |
| 200 | 0.695 | 22.33 | 1.79 | 15.25 | 39.23 | 1.391 | 16.953 |
| 250 | 0.678 | 23.79 | 2.66 | 16.52 | 42.78 | 1.597 | 18.987 |
| 300 | 0.666 | 24.73 | 3.25 | 17.37 | 45.14 | 1.817 | 20.442 |
| 350 | 0.657 | 25.36 | 3.67 | 17.95 | 46.76 | 2.047 | 21.505 |
| 400 | 0.651 | 25.80 | 3.96 | 18.37 | 47.90 | 2.284 | 22.300 |
| 450 | 0.646 | 26.11 | 4.18 | 18.67 | 48.73 | 2.525 | 22.909 |
| 500 | 0.642 | 26.34 | 4.34 | 18.90 | 49.36 | 2.771 | 23.387 |
| 600 | 0.637 | 26.66 | 4.57 | 19.21 | 50.20 | 3.269 | 24.087 |
| 700 | 0.634 | 26.85 | 4.71 | 19.41 | 50.74 | 3.774 | 24.577 |
| 800 | 0.631 | 26.98 | 4.80 | 19.54 | 51.09 | 4.283 | 24.945 |

Under 30 K the mesh is too coarse for the few modes that count. By 900 K the strain from warming has passed 1.7% in the mean or 3% in one direction, and a theory of first order gives no value.

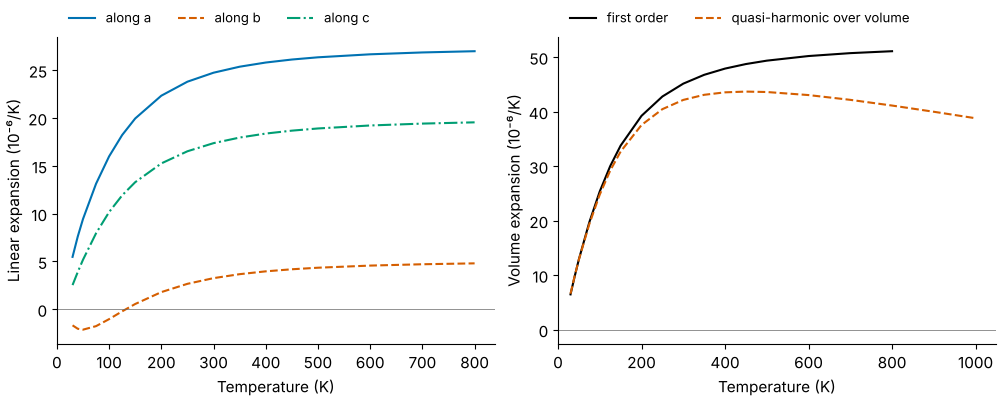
The coefficients of thermal expansion of F3, along the conventional cell's axes to first order (left) and of its volume (right). The first-order curves end before the strain from warming passes 1.7% in the mean or 3% in one direction. The quasi-harmonic curve ends where its least free energy leaves the volumes in the fit, or at 1,000 K.

#### The quasi-harmonic approximation over volume

At each of these volumes the cell's shape and the atoms were relaxed in the static potential, and the phonons were calculated again. Energies are in meV per atom, the static one being measured from the static minimum.

| Change (%) | Volume (Å³/atom) | Static energy | Static pressure (GPa) | Lowest mode (THz) | Mean (THz) | Phonons' free energy at 0 K | 300 K | 600 K | 900 K | In the fit |
| --- | --- | --- | --- | --- | --- | --- | --- | --- | --- | --- |
| −3.5 | 12.751 | 2.01 | 1.422 | 0.23 | 9.492 | 58.89 | 24.60 | −72.97 | −208.07 | yes |
| −2.0 | 12.949 | 0.64 | 0.792 | 0.23 | 9.417 | 58.42 | 23.69 | −74.61 | −210.48 | yes |
| −1.0 | 13.081 | 0.16 | 0.386 | 0.23 | 9.369 | 58.12 | 23.12 | −75.63 | −211.97 | yes |
| 0.0 | 13.213 | 0.00 | 0.000 | 0.23 | 9.321 | 57.82 | 22.56 | −76.64 | −213.45 | yes |
| 1.0 | 13.346 | 0.15 | −0.361 | 0.22 | 9.275 | 57.54 | 21.99 | −77.67 | −214.96 | yes |
| 2.0 | 13.478 | 0.59 | −0.695 | 0.23 | 9.232 | 57.27 | 21.43 | −78.67 | −216.44 | yes |
| 3.5 | 13.676 | 1.68 | −1.135 | 0.24 | 9.174 | 56.91 | 20.70 | −80.00 | −218.39 | yes |
| 5.0 | 13.874 | 3.36 | −1.591 | 0.24 | 9.117 | 56.55 | 20.06 | −81.15 | −220.07 | yes |
| 7.0 | 14.138 | 6.43 | −2.095 | 0.25 | 9.050 | 56.14 | 19.26 | −82.58 | −222.17 | yes |
| 9.5 | 14.469 | 10.26 | −2.527 | 0.24 | 9.004 | 55.86 | 18.99 | −82.97 | −222.70 | no |

Modes that are imaginary or under 0.1 THz are left out of the sums, and take their entropy with them. So the fit uses the longest run of volumes round the static one in which a real lowest mode keeps a third of its frequency, the share that is left out changes by under 0.05%, the cell relaxed, and the results lie on smooth curves.

The static energy is fitted by a third-order Birch–Murnaghan curve, which gives the calculated pressures within 0.03 GPa, and the phonons' free energy by a parabola, which misses it at 300 K by at most 0.033 meV per atom. Their sum F is least at the equilibrium volume. There B = V·∂²F/∂V², α = (∂s/∂V)/B with s the entropy, and Cp = Cv + T·V·B·α².

| T (K) | Volume (Å³/atom) | B (GPa) | α volume (10⁻⁶/K) | The same to first order | Cp (J/(K mol of atoms)) |
| --- | --- | --- | --- | --- | --- |
| 0 | 13.3417 | 36.4 | 0.0 | 0.0 | 0.000 |
| 50 | 13.3451 | 36.3 | 12.8 | 12.9 | 4.073 |
| 75 | 13.3503 | 36.4 | 19.4 | 19.7 | 7.153 |
| 100 | 13.3580 | 36.4 | 24.8 | 25.4 | 9.902 |
| 125 | 13.3670 | 36.4 | 29.2 | 30.0 | 12.196 |
| 150 | 13.3774 | 36.4 | 32.7 | 33.8 | 14.088 |
| 200 | 13.4010 | 36.4 | 37.5 | 39.2 | 16.959 |
| 250 | 13.4270 | 36.5 | 40.5 | 42.8 | 18.963 |
| 300 | 13.4551 | 36.6 | 42.2 | 45.1 | 20.387 |
| 350 | 13.4835 | 36.7 | 43.1 | 46.8 | 21.417 |
| 400 | 13.5130 | 36.7 | 43.5 | 47.9 | 22.177 |
| 450 | 13.5425 | 36.8 | 43.7 | 48.7 | 22.752 |
| 500 | 13.5720 | 37.0 | 43.6 | 49.4 | 23.195 |
| 600 | 13.6309 | 37.2 | 43.0 | 50.2 | 23.820 |
| 700 | 13.6892 | 37.5 | 42.2 | 50.7 | 24.232 |
| 800 | 13.7464 | 37.8 | 41.1 | 51.1 | 24.517 |
| 900 | 13.8023 | 38.2 | 40.0 | none | 24.723 |
| 1000 | 13.8567 | 38.6 | 38.8 | none | 24.876 |

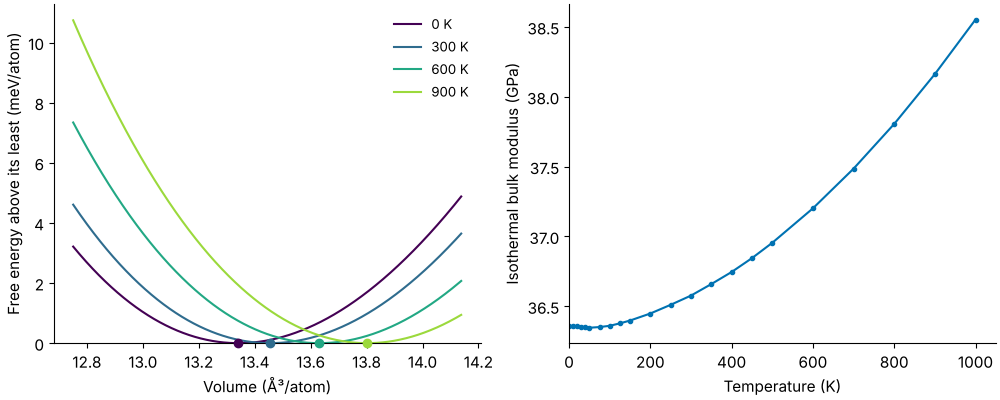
The fitted quasi-harmonic free energy of F3 against volume, each curve measured from its own lowest value, with a dot on each minimum that lies inside the range (left). The bulk modulus is the curvature at the minimum (right).

#### Error bars

The first-order calculation was repeated with a supercell of 1288 atoms, a mesh of 8×4×4 and strains of ±1.0%. Its lowest mode is 0.26 THz. At 300 K the two runs give the following.

| Run | α along a (10⁻⁶/K) | along b | along c | α volume | γ = αBV/Cv | Static B (GPa) | Cp (J/(K mol of atoms)) | Entropy (J/(K mol of atoms)) |
| --- | --- | --- | --- | --- | --- | --- | --- | --- |
| Main | 24.73 | 3.25 | 17.37 | 45.14 | 0.67 | 37.39 | 20.44 | 23.57 |
| Repeated | 19.28 | 6.89 | 14.02 | 44.04 | 0.65 | 37.28 | 20.35 | 23.57 |

The fit over volume was repeated without an outer volume.

| Fit | B (GPa) | α volume (10⁻⁶/K) |
| --- | --- | --- |
| All volumes | 36.58 | 42.15 |
| Without the smallest | 36.67 | 42.36 |
| Without the largest | 35.64 | 43.76 |

| Value | Source | Arithmetic | Change |
| --- | --- | --- | --- |
| Volume expansion, first order (10⁻⁶/K) | supercell, mesh and strain | 44.04 − 45.14 | −1.10 |
| Volume expansion, first order (10⁻⁶/K) | the two theories | 42.15 − 45.14 | −2.99 |
| Volume expansion, quasi-harmonic over volume (10⁻⁶/K) | the two theories | 45.14 − 42.15 | 2.99 |
| Volume expansion, quasi-harmonic over volume (10⁻⁶/K) | the fit's range | 43.76 − 42.15 | 1.61 |
| Grüneisen parameter, αBV/Cv | supercell, mesh and strain | 0.65 − 0.67 | −0.02 |
| Grüneisen parameter, αBV/Cv | the two theories | −2.99 × 0.0148, which is BV/Cv in 10⁶ K | −0.04 |
| Cp (J/(K mol of atoms)) | supercell, mesh and strain | 20.35 − 20.44 | −0.09 |
| Cp (J/(K mol of atoms)) | the expansion's bar | 2 × 3.19/64.82 × 0.27, which is Cp − Cv; 64.82 is the sum of the principal expansions without their signs | 0.03 |
| Vibrational entropy (J/(K mol of atoms)) | supercell, mesh and strain | 23.57 − 23.57 | 0.00 |
| Static bulk modulus (GPa) | supercell, mesh and strain | 37.28 − 37.39 | −0.11 |
| Bulk modulus, quasi-harmonic over volume (GPa) | the fit's range | 35.64 − 36.58 | −0.94 |

A value's bar is the root of the sum of the squares of its changes, and at least one in the last place that is printed.

### The polymorph's values

| At 300 K | Value | Error bar | The bar covers |
| --- | --- | --- | --- |
| Volume expansion, first order (10⁻⁶/K) | 45.1 | ±3.2 | supercell, mesh and strain; the two theories |
| Volume expansion, quasi-harmonic over volume (10⁻⁶/K) | 42.2 | ±3.4 | the two theories; the fit's range |
| Grüneisen parameter, αBV/Cv | 0.67 | ±0.04 | supercell, mesh and strain; the two theories |
| Cp (J/(K mol of atoms)) | 20.44 | ±0.09 | supercell, mesh and strain; the expansion's bar |
| Vibrational entropy (J/(K mol of atoms)) | 23.57 | ±0.01 | supercell, mesh and strain |
| Static bulk modulus (GPa) | 37.4 | ±0.1 | supercell, mesh and strain |
| Bulk modulus, quasi-harmonic over volume (GPa) | 36.6 | ±0.9 | the fit's range |
| Cp (J/(g K)) | 0.655 | ±0.003 | supercell, mesh and strain; the expansion's bar |
| Debye temperature of the hot limit, from the mean square frequency (K) | 688 | not calculated | nothing |

The linear expansion of F3 at 300 K, to first order and in 10⁻⁶/K, is:

| Run | Along a | Along b | Along c | Least principal value | Middle | Greatest |
| --- | --- | --- | --- | --- | --- | --- |
| Main | 24.7 | 3.3 | 17.4 | −9.8 | 15.6 | 39.4 |
| Repeated with other settings | 19.3 | 6.9 | 14.0 | 5.2 | 13.5 | 25.3 |

As a test, six supercells were drawn from the harmonic phonons' own distribution of displacements, with zero-point motion. This is the rms force that the harmonic constants miss in them, as a share of the whole, at the first of 100, 300 and 600 K where it passes 40%. The test's supercell is smaller than the phonons', and has harmonic constants of its own. A large share need not shift an element's mean frequency much.

| T (K) | All atoms of F3 | F | Ti | Mn | Fe | Zr | Sn |
| --- | --- | --- | --- | --- | --- | --- | --- |
| 600 | 48% | 53% | 54% | 42% | 33% | 36% | 36% |

No bar covers anharmonicity beyond the quasi-harmonic level or the functional's error. The potential has no spins, so magnetic order, its heat capacity and its coupling to the lattice are left out. In F3 48% of the rms force at 600 K isn't harmonic, so its values at that temperature and above are rough. No separate long-range electric term is added to the phonons, so the splitting of longitudinal from transverse optical modes is missing at Γ and rough near it. Values above room temperature assume that the phase survives.

The quasi-harmonic bulk modulus rises on warming here, which is suspect. The scan over volume keeps the shape of least static energy at each volume, and not that of least free energy. In another structure, where that was tested by freeing all six strains, it had left the expansion above 300 K too low. So the quasi-harmonic values are rough, most of all when hot.

## Thermal conductivity of the lattice of polymorph F3

The phonons here are calculated in the learned interatomic potential that was used for the structure search.

Phonons carry heat in two ways. Each mode travels as a particle until it is scattered, which gives κ = Σ c·v·v·τ/V from its heat capacity c, group velocity v and lifetime τ. Where branches lie closer together than their widths, heat also passes between them like a wave. That second part, the coherence, comes from the terms of the Green–Kubo formula that join two different branches at one wave vector, each weighted by a Lorentzian of their difference in frequency with the sum of their widths. It is negligible in simple crystals, but its share grows with temperature, and it can dominate in large or soft cells. Both need the modes' widths, and so the cubic part of the energy.

Polymorph F3's values are those of ordering F3-4 (P1, 56 atoms) alone. It stands for 100% of the weight at 300 K, which is its own and that of any other orderings that weren't calculated and are assigned to it. It is periodic, so disorder among the sites isn't included.

### Polymorph F3

The structure (56 atoms in the primitive cell) is at rest in the potential, and its harmonic constants come from a supercell of 3024 atoms.

#### How anharmonic it is

Six supercells were drawn at each temperature from the harmonic phonons' own distribution of displacements, with zero-point motion and without modes under 0.3 THz. The measure is the rms of the force that the harmonic constants miss, over the rms of the whole force. The test's supercell is smaller than the phonons', and has harmonic constants of its own. Perturbation theory is taken here to be rough where that passes 0.4.

| T (K) | All atoms | F | Ti | Mn | Fe | Zr | Sn |
| --- | --- | --- | --- | --- | --- | --- | --- |
| 100 | 0.205 | 0.202 | 0.204 | 0.197 | 0.217 | 0.191 | 0.222 |
| 300 | 0.328 | 0.349 | 0.343 | 0.284 | 0.288 | 0.267 | 0.293 |
| 600 | 0.483 | 0.528 | 0.537 | 0.421 | 0.326 | 0.362 | 0.357 |

#### Third-order force constants

Each atom of the primitive cell was moved by ±0.03 Å along each axis, together with each atom within 5.06 Å of it, in a supercell of 224 atoms. That took 82,368 supercells. From the force F on a third atom, Φ = −[F(+,+) − F(+,−) − F(−,+) + F(−,−)]/(4h²), where h is the step. The constants were kept for the 44,936 ordered sets of three atoms, the first in the primitive cell, that all lie within that range of one another. They should not depend on the order of the three, and averaging over the orders changed them by 0.26%. They should also sum to zero over any one atom, since moving the whole crystal costs nothing. The cut-off breaks that rule slightly, and restoring it changed them by 1.13%.

#### Widths

A mode decays into two others, or merges with one, at a rate given by the golden rule, and its width is that rate over 2π. The sum runs over a mesh of 84 wave vectors, of which 43 are distinct, with tetrahedra for the conservation of energy. Natural isotopes add a width that doesn't depend on temperature. Widths here are full widths in THz, and a lifetime is τ = 1/(2π × width). These are the optical modes at Γ. The rule fails for a mode that is wider than its frequency, and overstates the isotopes' width in a flat branch. No separate long-range electric term is added to the phonons, so the splitting of longitudinal from transverse optical modes is missing at Γ and rough near it.

| Mode | THz | Width at 100 K | 300 K | 600 K | From isotopes | Lifetime at 300 K (ps) |
| --- | --- | --- | --- | --- | --- | --- |
| 4 | 0.94 | 0.0488 | 0.1689 | 0.3440 | 0.0000 | 0.942 |
| 5 | 1.17 | 0.0677 | 0.2291 | 0.4655 | 0.0000 | 0.695 |
| 6 | 1.38 | 0.0279 | 0.1031 | 0.2122 | 0.0000 | 1.54 |
| 7 | 1.45 | 0.0382 | 0.1358 | 0.2783 | 0.0001 | 1.17 |
| 8 | 1.53 | 0.0738 | 0.2563 | 0.5234 | 0.0001 | 0.621 |
| 9 | 1.56 | 0.0496 | 0.1729 | 0.3524 | 0.0000 | 0.921 |
| 10 | 1.83 | 0.1028 | 0.3573 | 0.7300 | 0.0001 | 0.445 |
| 11 | 1.83 | 0.0471 | 0.1655 | 0.3380 | 0.0000 | 0.961 |
| 12 | 2.04 | 0.0584 | 0.2028 | 0.4138 | 0.0001 | 0.784 |
| 13 | 2.12 | 0.0435 | 0.1568 | 0.3217 | 0.0001 | 1.01 |
| 14 | 2.20 | 0.0472 | 0.1646 | 0.3362 | 0.0001 | 0.966 |
| 15 | 2.28 | 0.0396 | 0.1437 | 0.2952 | 0.0001 | 1.11 |
| 16 | 2.34 | 0.0614 | 0.2151 | 0.4408 | 0.0001 | 0.740 |
| 17 | 2.43 | 0.1175 | 0.3980 | 0.8110 | 0.0001 | 0.400 |
| 18 | 2.58 | 0.0494 | 0.1753 | 0.3608 | 0.0001 | 0.907 |
| 19 | 2.66 | 0.0662 | 0.2274 | 0.4648 | 0.0001 | 0.700 |
| 20 | 2.79 | 0.0683 | 0.2406 | 0.4945 | 0.0001 | 0.661 |
| 21 | 2.79 | 0.0478 | 0.1710 | 0.3518 | 0.0001 | 0.930 |
| 22 | 2.88 | 0.0809 | 0.2789 | 0.5709 | 0.0001 | 0.570 |
| 23 | 2.93 | 0.0433 | 0.1580 | 0.3254 | 0.0000 | 1.01 |
| 24 | 3.12 | 0.0573 | 0.2010 | 0.4116 | 0.0001 | 0.792 |
| 25 | 3.18 | 0.0758 | 0.2540 | 0.5173 | 0.0001 | 0.626 |
| 26 | 3.23 | 0.0828 | 0.2732 | 0.5551 | 0.0001 | 0.582 |
| 27 | 3.32 | 0.0652 | 0.2292 | 0.4698 | 0.0000 | 0.694 |
| 28 | 3.46 | 0.0653 | 0.2252 | 0.4612 | 0.0001 | 0.706 |
| 29 | 3.63 | 0.0462 | 0.1671 | 0.3454 | 0.0002 | 0.951 |
| 30 | 3.69 | 0.0696 | 0.2390 | 0.4907 | 0.0001 | 0.666 |
| 31 | 3.83 | 0.1085 | 0.3547 | 0.7224 | 0.0001 | 0.449 |
| 32 | 3.89 | 0.0640 | 0.2216 | 0.4553 | 0.0001 | 0.718 |
| 33 | 3.91 | 0.0582 | 0.2105 | 0.4346 | 0.0002 | 0.756 |
| 34 | 4.08 | 0.0724 | 0.2525 | 0.5184 | 0.0001 | 0.630 |
| 35 | 4.12 | 0.0720 | 0.2473 | 0.5068 | 0.0001 | 0.643 |
| 36 | 4.18 | 0.0775 | 0.2606 | 0.5330 | 0.0002 | 0.610 |
| 37 | 4.29 | 0.0466 | 0.1740 | 0.3603 | 0.0003 | 0.913 |
| 38 | 4.32 | 0.0965 | 0.3385 | 0.6958 | 0.0001 | 0.470 |
| 39 | 4.40 | 0.0748 | 0.2564 | 0.5267 | 0.0003 | 0.620 |
| 40 | 4.49 | 0.0646 | 0.2237 | 0.4591 | 0.0003 | 0.711 |
| 41 | 4.56 | 0.0607 | 0.2154 | 0.4447 | 0.0002 | 0.738 |
| 42 | 4.62 | 0.0718 | 0.2469 | 0.5068 | 0.0002 | 0.644 |
| 43 | 4.64 | 0.0807 | 0.2672 | 0.5450 | 0.0001 | 0.595 |
| 44 | 4.72 | 0.0850 | 0.2885 | 0.5911 | 0.0001 | 0.551 |
| 45 | 4.88 | 0.0651 | 0.2263 | 0.4651 | 0.0004 | 0.702 |
| 46 | 4.94 | 0.0615 | 0.2064 | 0.4218 | 0.0004 | 0.770 |
| 47 | 5.02 | 0.1000 | 0.3374 | 0.6910 | 0.0001 | 0.472 |
| 48 | 5.13 | 0.0725 | 0.2460 | 0.5041 | 0.0004 | 0.646 |
| 49 | 5.21 | 0.0711 | 0.2447 | 0.5022 | 0.0004 | 0.649 |
| 50 | 5.31 | 0.0851 | 0.2889 | 0.5917 | 0.0002 | 0.551 |
| 51 | 5.41 | 0.0760 | 0.2611 | 0.5360 | 0.0003 | 0.609 |
| 52 | 5.48 | 0.0692 | 0.2396 | 0.4937 | 0.0004 | 0.663 |
| 53 | 5.55 | 0.0818 | 0.2756 | 0.5646 | 0.0001 | 0.577 |
| 54 | 5.60 | 0.1084 | 0.3533 | 0.7213 | 0.0004 | 0.450 |
| 55 | 5.67 | 0.0810 | 0.2654 | 0.5415 | 0.0003 | 0.599 |
| 56 | 5.71 | 0.0805 | 0.2733 | 0.5607 | 0.0003 | 0.582 |
| 57 | 5.74 | 0.0903 | 0.3052 | 0.6270 | 0.0006 | 0.521 |
| 58 | 5.85 | 0.0615 | 0.2163 | 0.4470 | 0.0004 | 0.734 |
| 59 | 5.93 | 0.0760 | 0.2591 | 0.5340 | 0.0002 | 0.614 |
| 60 | 5.99 | 0.0720 | 0.2462 | 0.5070 | 0.0005 | 0.645 |
| 61 | 6.04 | 0.1032 | 0.3332 | 0.6786 | 0.0006 | 0.477 |
| 62 | 6.08 | 0.1060 | 0.3379 | 0.6876 | 0.0000 | 0.471 |
| 63 | 6.19 | 0.1085 | 0.3365 | 0.6808 | 0.0007 | 0.472 |
| 64 | 6.22 | 0.0744 | 0.2479 | 0.5081 | 0.0000 | 0.642 |
| 65 | 6.30 | 0.0667 | 0.2319 | 0.4791 | 0.0003 | 0.685 |
| 66 | 6.33 | 0.0799 | 0.2735 | 0.5646 | 0.0002 | 0.581 |
| 67 | 6.41 | 0.0904 | 0.2966 | 0.6076 | 0.0007 | 0.535 |
| 68 | 6.53 | 0.1117 | 0.3487 | 0.7074 | 0.0003 | 0.456 |
| 69 | 6.69 | 0.0795 | 0.2526 | 0.5145 | 0.0024 | 0.624 |
| 70 | 6.73 | 0.0804 | 0.2605 | 0.5331 | 0.0003 | 0.610 |
| 71 | 6.77 | 0.0990 | 0.3161 | 0.6435 | 0.0006 | 0.503 |
| 72 | 6.84 | 0.0921 | 0.3021 | 0.6204 | 0.0004 | 0.526 |
| 73 | 6.90 | 0.0826 | 0.2767 | 0.5691 | 0.0009 | 0.573 |
| 74 | 6.96 | 0.0813 | 0.2673 | 0.5475 | 0.0004 | 0.595 |
| 75 | 7.02 | 0.1004 | 0.3228 | 0.6593 | 0.0002 | 0.493 |
| 76 | 7.11 | 0.1061 | 0.3327 | 0.6769 | 0.0008 | 0.477 |
| 77 | 7.17 | 0.1107 | 0.3524 | 0.7193 | 0.0004 | 0.451 |
| 78 | 7.31 | 0.1005 | 0.3132 | 0.6368 | 0.0001 | 0.508 |
| 79 | 7.39 | 0.0770 | 0.2446 | 0.4990 | 0.0003 | 0.650 |
| 80 | 7.44 | 0.0938 | 0.3028 | 0.6204 | 0.0005 | 0.525 |
| 81 | 7.51 | 0.1358 | 0.4404 | 0.9018 | 0.0003 | 0.361 |
| 82 | 7.68 | 0.0830 | 0.2573 | 0.5244 | 0.0002 | 0.618 |
| 83 | 7.70 | 0.1128 | 0.3561 | 0.7271 | 0.0005 | 0.446 |
| 84 | 7.77 | 0.0984 | 0.3216 | 0.6619 | 0.0004 | 0.494 |
| 85 | 7.83 | 0.1191 | 0.3638 | 0.7392 | 0.0001 | 0.437 |
| 86 | 7.88 | 0.1477 | 0.4521 | 0.9192 | 0.0001 | 0.352 |
| 87 | 7.96 | 0.1385 | 0.4191 | 0.8489 | 0.0002 | 0.380 |
| 88 | 8.11 | 0.1061 | 0.3219 | 0.6554 | 0.0004 | 0.494 |
| 89 | 8.14 | 0.0997 | 0.3153 | 0.6440 | 0.0001 | 0.505 |
| 90 | 8.17 | 0.1152 | 0.3468 | 0.7045 | 0.0003 | 0.459 |
| 91 | 8.24 | 0.1356 | 0.4170 | 0.8482 | 0.0002 | 0.382 |
| 92 | 8.31 | 0.1245 | 0.3656 | 0.7407 | 0.0002 | 0.435 |
| 93 | 8.41 | 0.1299 | 0.3750 | 0.7569 | 0.0002 | 0.424 |
| 94 | 8.56 | 0.1610 | 0.4528 | 0.9097 | 0.0001 | 0.351 |
| 95 | 8.60 | 0.1390 | 0.4012 | 0.8080 | 0.0004 | 0.396 |
| 96 | 8.69 | 0.1325 | 0.4008 | 0.8165 | 0.0006 | 0.397 |
| 97 | 8.76 | 0.1323 | 0.3773 | 0.7596 | 0.0005 | 0.421 |
| 98 | 8.90 | 0.1100 | 0.3281 | 0.6675 | 0.0003 | 0.485 |
| 99 | 8.99 | 0.1436 | 0.4183 | 0.8462 | 0.0004 | 0.380 |
| 100 | 9.04 | 0.1053 | 0.3022 | 0.6099 | 0.0001 | 0.527 |
| 101 | 9.06 | 0.1525 | 0.4509 | 0.9171 | 0.0007 | 0.352 |
| 102 | 9.20 | 0.0875 | 0.2537 | 0.5165 | 0.0005 | 0.626 |
| 103 | 9.23 | 0.1104 | 0.3242 | 0.6571 | 0.0001 | 0.491 |
| 104 | 9.32 | 0.1257 | 0.3682 | 0.7464 | 0.0004 | 0.432 |
| 105 | 9.38 | 0.1196 | 0.3440 | 0.6987 | 0.0004 | 0.462 |
| 106 | 9.45 | 0.0839 | 0.2435 | 0.4948 | 0.0001 | 0.653 |
| 107 | 9.53 | 0.1552 | 0.4448 | 0.8979 | 0.0006 | 0.357 |
| 108 | 9.57 | 0.1480 | 0.4286 | 0.8700 | 0.0001 | 0.371 |
| 109 | 9.81 | 0.1361 | 0.3852 | 0.7786 | 0.0003 | 0.413 |
| 110 | 9.86 | 0.1625 | 0.4646 | 0.9390 | 0.0017 | 0.341 |
| 111 | 9.90 | 0.1325 | 0.3883 | 0.7904 | 0.0007 | 0.409 |
| 112 | 10.05 | 0.1252 | 0.3524 | 0.7119 | 0.0007 | 0.451 |
| 113 | 10.20 | 0.1804 | 0.5034 | 1.0148 | 0.0044 | 0.313 |
| 114 | 10.41 | 0.1676 | 0.4589 | 0.9244 | 0.0014 | 0.346 |
| 115 | 10.47 | 0.1304 | 0.3530 | 0.7080 | 0.0004 | 0.450 |
| 116 | 10.53 | 0.1630 | 0.4445 | 0.8936 | 0.0004 | 0.358 |
| 117 | 10.76 | 0.1622 | 0.4577 | 0.9228 | 0.0006 | 0.347 |
| 118 | 10.78 | 0.1771 | 0.4893 | 0.9871 | 0.0005 | 0.325 |
| 119 | 10.90 | 0.1469 | 0.4035 | 0.8135 | 0.0021 | 0.392 |
| 120 | 11.11 | 0.1438 | 0.3818 | 0.7624 | 0.0026 | 0.414 |
| 121 | 11.38 | 0.1733 | 0.4515 | 0.8996 | 0.0014 | 0.351 |
| 122 | 11.57 | 0.2232 | 0.6236 | 1.2561 | 0.0000 | 0.255 |
| 123 | 11.85 | 0.1901 | 0.5210 | 1.0469 | 0.0008 | 0.305 |
| 124 | 12.06 | 0.2133 | 0.5971 | 1.2005 | 0.0001 | 0.267 |
| 125 | 12.27 | 0.1793 | 0.4788 | 0.9614 | 0.0000 | 0.332 |
| 126 | 12.36 | 0.2304 | 0.5993 | 1.1966 | 0.0726 | 0.237 |
| 127 | 13.03 | 0.2143 | 0.5071 | 0.9939 | 0.0003 | 0.314 |
| 128 | 13.14 | 0.2039 | 0.5098 | 1.0118 | 0.0000 | 0.312 |
| 129 | 13.51 | 0.2678 | 0.6612 | 1.3008 | 0.0000 | 0.241 |
| 130 | 13.65 | 0.2463 | 0.5934 | 1.1679 | 0.0001 | 0.268 |
| 131 | 14.00 | 0.2379 | 0.5693 | 1.1212 | 0.0001 | 0.280 |
| 132 | 14.25 | 0.2688 | 0.6320 | 1.2428 | 0.0004 | 0.252 |
| 133 | 14.49 | 0.2659 | 0.6123 | 1.1948 | 0.0002 | 0.260 |
| 134 | 14.55 | 0.3760 | 0.8415 | 1.6256 | 0.0006 | 0.189 |
| 135 | 14.80 | 0.2127 | 0.5296 | 1.0542 | 0.0001 | 0.300 |
| 136 | 14.93 | 0.2288 | 0.5459 | 1.0761 | 0.0002 | 0.291 |
| 137 | 15.16 | 0.2348 | 0.4957 | 0.9502 | 0.0011 | 0.320 |
| 138 | 15.44 | 0.1946 | 0.4492 | 0.8759 | 0.0002 | 0.354 |
| 139 | 15.80 | 0.3741 | 0.8168 | 1.5772 | 0.0000 | 0.195 |
| 140 | 16.04 | 0.2596 | 0.6010 | 1.1730 | 0.0008 | 0.264 |
| 141 | 16.22 | 0.2074 | 0.4739 | 0.9253 | 0.0001 | 0.336 |
| 142 | 16.41 | 0.2131 | 0.4952 | 0.9683 | 0.0000 | 0.321 |
| 143 | 16.67 | 0.2378 | 0.5334 | 1.0380 | 0.0001 | 0.298 |
| 144 | 17.16 | 0.2008 | 0.4434 | 0.8543 | 0.0019 | 0.357 |
| 145 | 17.56 | 0.2197 | 0.4416 | 0.8360 | 0.0006 | 0.360 |
| 146 | 17.85 | 0.2734 | 0.5100 | 0.9460 | 0.0011 | 0.311 |
| 147 | 18.04 | 0.3082 | 0.5691 | 1.0521 | 0.0015 | 0.279 |
| 148 | 18.47 | 0.2493 | 0.4559 | 0.8410 | 0.0066 | 0.344 |
| 149 | 18.67 | 0.3016 | 0.5376 | 0.9855 | 0.0012 | 0.295 |
| 150 | 18.86 | 0.1772 | 0.3348 | 0.6222 | 0.0017 | 0.473 |
| 151 | 19.29 | 0.3041 | 0.5763 | 1.0669 | 0.0004 | 0.276 |
| 152 | 19.67 | 0.2782 | 0.5027 | 0.9207 | 0.0012 | 0.316 |
| 153 | 19.97 | 0.3852 | 0.6904 | 1.2595 | 0.0003 | 0.230 |
| 154 | 20.10 | 0.3292 | 0.5551 | 0.9988 | 0.0003 | 0.287 |
| 155 | 20.40 | 0.3746 | 0.6642 | 1.2072 | 0.0050 | 0.238 |
| 156 | 20.44 | 0.1294 | 0.2395 | 0.4394 | 0.0037 | 0.654 |
| 157 | 20.48 | 0.0711 | 0.1227 | 0.2218 | 0.0136 | 1.17 |
| 158 | 20.76 | 0.2051 | 0.3671 | 0.6684 | 0.0008 | 0.433 |
| 159 | 21.43 | 0.1318 | 0.2385 | 0.4368 | 0.0000 | 0.667 |
| 160 | 21.45 | 0.1507 | 0.2693 | 0.4910 | 0.0000 | 0.591 |
| 161 | 21.86 | 0.0350 | 0.0709 | 0.1331 | 0.0000 | 2.24 |
| 162 | 22.26 | 0.0210 | 0.0495 | 0.0959 | 0.0122 | 2.58 |
| 163 | 22.59 | 0.0297 | 0.0536 | 0.0974 | 0.0000 | 2.97 |
| 164 | 22.98 | 0.0470 | 0.0879 | 0.1614 | 0.1133 | 0.791 |
| 165 | 23.09 | 0.0322 | 0.0603 | 0.1108 | 0.0000 | 2.64 |
| 166 | 23.49 | 0.0513 | 0.0975 | 0.1792 | 0.0061 | 1.54 |
| 167 | 24.52 | 0.0598 | 0.1149 | 0.2105 | 0.0779 | 0.826 |
| 168 | 24.88 | 0.0363 | 0.0665 | 0.1202 | 0.0000 | 2.39 |

Over the whole mesh at 300 K, with the branches numbered by frequency and the means weighted by heat capacity:

| Branch | Mean THz | Heat capacity (kJ/(m³ K)) | Mean speed (km/s) | Mean width (THz) | Particle conductivity (mW/(m K)) |
| --- | --- | --- | --- | --- | --- |
| 1 | 0.89 | 18.4 | 0.965 | 0.1309 | 21.6 |
| 2 | 1.12 | 18.4 | 0.983 | 0.0948 | 26.9 |
| 3 | 1.31 | 18.4 | 0.972 | 0.1231 | 18.6 |
| 4 | 1.42 | 18.6 | 0.801 | 0.1137 | 8.0 |
| 5 | 1.53 | 18.6 | 0.708 | 0.1223 | 5.2 |
| 6 | 1.63 | 18.6 | 0.751 | 0.1405 | 5.0 |
| 7 | 1.73 | 18.5 | 0.718 | 0.1220 | 5.4 |
| 8 | 1.83 | 18.5 | 0.801 | 0.1366 | 6.6 |
| 9 | 1.94 | 18.5 | 0.697 | 0.1384 | 4.9 |
| 10 | 2.05 | 18.5 | 0.656 | 0.1577 | 3.5 |
| 11 | 2.14 | 18.5 | 0.666 | 0.1556 | 3.6 |
| 12 | 2.25 | 18.5 | 0.692 | 0.1690 | 3.4 |
| 13 | 2.34 | 18.4 | 0.653 | 0.1576 | 3.4 |
| 14 | 2.42 | 18.4 | 0.604 | 0.1830 | 2.4 |
| 15 | 2.51 | 18.4 | 0.542 | 0.1991 | 1.9 |
| 16 | 2.58 | 18.4 | 0.550 | 0.1890 | 2.0 |
| 17 | 2.66 | 18.4 | 0.525 | 0.2025 | 1.7 |
| 18 | 2.75 | 18.4 | 0.540 | 0.2005 | 1.8 |
| 19 | 2.85 | 18.3 | 0.549 | 0.1880 | 2.0 |
| 20 | 2.94 | 18.3 | 0.525 | 0.2026 | 1.8 |
| 21 | 3.03 | 18.3 | 0.457 | 0.2122 | 1.4 |
| 22 | 3.12 | 18.3 | 0.539 | 0.2162 | 1.6 |
| 23 | 3.19 | 18.3 | 0.521 | 0.2135 | 1.6 |
| 24 | 3.27 | 18.2 | 0.456 | 0.2121 | 1.1 |
| 25 | 3.36 | 18.2 | 0.560 | 0.2140 | 1.8 |
| 26 | 3.44 | 18.2 | 0.495 | 0.2087 | 1.5 |
| 27 | 3.55 | 18.2 | 0.521 | 0.2252 | 1.4 |
| 28 | 3.64 | 18.1 | 0.498 | 0.2196 | 1.3 |
| 29 | 3.73 | 18.1 | 0.448 | 0.2216 | 1.1 |
| 30 | 3.82 | 18.1 | 0.443 | 0.2183 | 1.0 |
| 31 | 3.92 | 18.1 | 0.439 | 0.2443 | 1.0 |
| 32 | 4.00 | 18.0 | 0.467 | 0.2400 | 1.1 |
| 33 | 4.08 | 18.0 | 0.445 | 0.2461 | 0.9 |
| 34 | 4.16 | 18.0 | 0.400 | 0.2554 | 0.7 |
| 35 | 4.24 | 18.0 | 0.388 | 0.2298 | 0.8 |
| 36 | 4.30 | 17.9 | 0.417 | 0.2339 | 1.0 |
| 37 | 4.37 | 17.9 | 0.335 | 0.2242 | 0.6 |
| 38 | 4.43 | 17.9 | 0.366 | 0.2332 | 0.7 |
| 39 | 4.49 | 17.9 | 0.395 | 0.2326 | 0.8 |
| 40 | 4.56 | 17.9 | 0.358 | 0.2319 | 0.7 |
| 41 | 4.63 | 17.8 | 0.404 | 0.2349 | 0.8 |
| 42 | 4.70 | 17.8 | 0.406 | 0.2389 | 0.8 |
| 43 | 4.78 | 17.8 | 0.357 | 0.2366 | 0.6 |
| 44 | 4.85 | 17.7 | 0.373 | 0.2426 | 0.7 |
| 45 | 4.93 | 17.7 | 0.380 | 0.2298 | 0.8 |
| 46 | 5.00 | 17.7 | 0.428 | 0.2230 | 1.0 |
| 47 | 5.08 | 17.7 | 0.394 | 0.2347 | 0.8 |
| 48 | 5.15 | 17.6 | 0.346 | 0.2536 | 0.5 |
| 49 | 5.22 | 17.6 | 0.277 | 0.2622 | 0.4 |
| 50 | 5.30 | 17.6 | 0.274 | 0.2629 | 0.3 |
| 51 | 5.35 | 17.6 | 0.309 | 0.2634 | 0.4 |
| 52 | 5.42 | 17.5 | 0.309 | 0.2731 | 0.4 |
| 53 | 5.49 | 17.5 | 0.259 | 0.2721 | 0.3 |
| 54 | 5.58 | 17.5 | 0.314 | 0.2643 | 0.4 |
| 55 | 5.64 | 17.4 | 0.289 | 0.2695 | 0.4 |
| 56 | 5.71 | 17.4 | 0.266 | 0.2705 | 0.3 |
| 57 | 5.77 | 17.4 | 0.290 | 0.2768 | 0.4 |
| 58 | 5.82 | 17.4 | 0.290 | 0.2637 | 0.4 |
| 59 | 5.90 | 17.3 | 0.310 | 0.2817 | 0.4 |
| 60 | 5.97 | 17.3 | 0.237 | 0.2917 | 0.2 |
| 61 | 6.04 | 17.3 | 0.260 | 0.2825 | 0.3 |
| 62 | 6.12 | 17.2 | 0.271 | 0.2772 | 0.3 |
| 63 | 6.18 | 17.2 | 0.251 | 0.2640 | 0.3 |
| 64 | 6.25 | 17.2 | 0.284 | 0.2593 | 0.3 |
| 65 | 6.33 | 17.1 | 0.345 | 0.2782 | 0.5 |
| 66 | 6.40 | 17.1 | 0.310 | 0.2888 | 0.4 |
| 67 | 6.49 | 17.1 | 0.286 | 0.2907 | 0.3 |
| 68 | 6.55 | 17.0 | 0.342 | 0.2906 | 0.4 |
| 69 | 6.62 | 17.0 | 0.322 | 0.2912 | 0.4 |
| 70 | 6.68 | 17.0 | 0.309 | 0.2926 | 0.4 |
| 71 | 6.74 | 17.0 | 0.278 | 0.2935 | 0.3 |
| 72 | 6.81 | 16.9 | 0.244 | 0.2982 | 0.2 |
| 73 | 6.88 | 16.9 | 0.291 | 0.2925 | 0.3 |
| 74 | 6.96 | 16.8 | 0.320 | 0.2966 | 0.4 |
| 75 | 7.04 | 16.8 | 0.246 | 0.2940 | 0.2 |
| 76 | 7.12 | 16.8 | 0.315 | 0.2900 | 0.4 |
| 77 | 7.22 | 16.7 | 0.354 | 0.2969 | 0.5 |
| 78 | 7.31 | 16.7 | 0.323 | 0.2845 | 0.4 |
| 79 | 7.38 | 16.6 | 0.321 | 0.3004 | 0.4 |
| 80 | 7.46 | 16.6 | 0.361 | 0.3230 | 0.4 |
| 81 | 7.54 | 16.6 | 0.300 | 0.3257 | 0.3 |
| 82 | 7.61 | 16.5 | 0.285 | 0.3195 | 0.3 |
| 83 | 7.67 | 16.5 | 0.354 | 0.3298 | 0.4 |
| 84 | 7.73 | 16.5 | 0.318 | 0.3446 | 0.3 |
| 85 | 7.80 | 16.4 | 0.305 | 0.3390 | 0.3 |
| 86 | 7.87 | 16.4 | 0.303 | 0.3475 | 0.3 |
| 87 | 7.96 | 16.3 | 0.248 | 0.3638 | 0.2 |
| 88 | 8.02 | 16.3 | 0.300 | 0.3399 | 0.3 |
| 89 | 8.11 | 16.2 | 0.335 | 0.3388 | 0.4 |
| 90 | 8.17 | 16.2 | 0.294 | 0.3482 | 0.3 |
| 91 | 8.24 | 16.2 | 0.346 | 0.3546 | 0.3 |
| 92 | 8.33 | 16.1 | 0.268 | 0.3501 | 0.2 |
| 93 | 8.42 | 16.1 | 0.340 | 0.3272 | 0.4 |
| 94 | 8.49 | 16.0 | 0.286 | 0.3501 | 0.2 |
| 95 | 8.58 | 16.0 | 0.374 | 0.3681 | 0.4 |
| 96 | 8.65 | 15.9 | 0.344 | 0.3686 | 0.3 |
| 97 | 8.75 | 15.9 | 0.283 | 0.3825 | 0.2 |
| 98 | 8.82 | 15.8 | 0.284 | 0.3783 | 0.2 |
| 99 | 8.89 | 15.8 | 0.261 | 0.3756 | 0.2 |
| 100 | 8.98 | 15.8 | 0.346 | 0.3436 | 0.4 |
| 101 | 9.08 | 15.7 | 0.285 | 0.3498 | 0.2 |
| 102 | 9.19 | 15.6 | 0.257 | 0.3579 | 0.2 |
| 103 | 9.27 | 15.6 | 0.248 | 0.3099 | 0.2 |
| 104 | 9.33 | 15.5 | 0.237 | 0.3217 | 0.2 |
| 105 | 9.41 | 15.5 | 0.233 | 0.3455 | 0.2 |
| 106 | 9.49 | 15.5 | 0.278 | 0.3426 | 0.2 |
| 107 | 9.58 | 15.4 | 0.351 | 0.3499 | 0.3 |
| 108 | 9.69 | 15.3 | 0.276 | 0.3838 | 0.2 |
| 109 | 9.81 | 15.3 | 0.284 | 0.3882 | 0.2 |
| 110 | 9.88 | 15.2 | 0.299 | 0.3921 | 0.2 |
| 111 | 10.00 | 15.1 | 0.270 | 0.4076 | 0.2 |
| 112 | 10.10 | 15.1 | 0.377 | 0.4258 | 0.3 |
| 113 | 10.22 | 15.0 | 0.320 | 0.4677 | 0.2 |
| 114 | 10.43 | 14.9 | 0.311 | 0.4348 | 0.3 |
| 115 | 10.53 | 14.8 | 0.261 | 0.4652 | 0.1 |
| 116 | 10.62 | 14.8 | 0.238 | 0.4548 | 0.1 |
| 117 | 10.75 | 14.7 | 0.325 | 0.4597 | 0.2 |
| 118 | 10.91 | 14.6 | 0.419 | 0.4604 | 0.4 |
| 119 | 11.07 | 14.5 | 0.441 | 0.4720 | 0.4 |
| 120 | 11.25 | 14.3 | 0.242 | 0.4156 | 0.2 |
| 121 | 11.41 | 14.2 | 0.325 | 0.4566 | 0.2 |
| 122 | 11.70 | 14.0 | 0.330 | 0.6687 | 0.2 |
| 123 | 11.91 | 13.9 | 0.257 | 0.5294 | 0.1 |
| 124 | 12.14 | 13.8 | 0.326 | 0.5676 | 0.2 |
| 125 | 12.35 | 13.6 | 0.218 | 0.5746 | 0.1 |
| 126 | 12.55 | 13.5 | 0.504 | 0.5681 | 0.4 |
| 127 | 13.06 | 13.1 | 0.362 | 0.5506 | 0.2 |
| 128 | 13.29 | 13.0 | 0.349 | 0.5632 | 0.2 |
| 129 | 13.69 | 12.7 | 0.673 | 0.6344 | 0.7 |
| 130 | 13.91 | 12.5 | 0.588 | 0.6382 | 0.5 |
| 131 | 14.08 | 12.4 | 0.277 | 0.6761 | 0.1 |
| 132 | 14.34 | 12.2 | 0.407 | 0.5725 | 0.3 |
| 133 | 14.49 | 12.1 | 0.436 | 0.5813 | 0.2 |
| 134 | 14.70 | 12.0 | 0.448 | 0.7603 | 0.2 |
| 135 | 14.89 | 11.9 | 0.301 | 0.6453 | 0.1 |
| 136 | 15.09 | 11.7 | 0.413 | 0.5315 | 0.2 |
| 137 | 15.34 | 11.6 | 0.539 | 0.5876 | 0.4 |
| 138 | 15.63 | 11.4 | 0.518 | 0.5646 | 0.5 |
| 139 | 15.86 | 11.2 | 0.288 | 0.6802 | 0.1 |
| 140 | 16.06 | 11.1 | 0.498 | 0.6044 | 0.3 |
| 141 | 16.33 | 10.9 | 0.299 | 0.4992 | 0.1 |
| 142 | 16.65 | 10.7 | 0.764 | 0.4811 | 0.8 |
| 143 | 16.93 | 10.5 | 0.515 | 0.4805 | 0.4 |
| 144 | 17.17 | 10.3 | 0.565 | 0.4368 | 0.5 |
| 145 | 17.60 | 10.0 | 0.383 | 0.5079 | 0.2 |
| 146 | 17.83 | 9.9 | 0.384 | 0.5054 | 0.2 |
| 147 | 18.04 | 9.7 | 0.402 | 0.5376 | 0.2 |
| 148 | 18.38 | 9.5 | 0.363 | 0.4671 | 0.2 |
| 149 | 18.59 | 9.4 | 0.351 | 0.5115 | 0.2 |
| 150 | 18.78 | 9.2 | 0.501 | 0.4027 | 0.4 |
| 151 | 19.13 | 9.0 | 0.630 | 0.5555 | 0.5 |
| 152 | 19.53 | 8.8 | 0.497 | 0.4820 | 0.3 |
| 153 | 19.76 | 8.6 | 0.426 | 0.6016 | 0.2 |
| 154 | 19.93 | 8.5 | 0.559 | 0.6106 | 0.3 |
| 155 | 20.22 | 8.3 | 0.473 | 0.6326 | 0.2 |
| 156 | 20.39 | 8.2 | 0.200 | 0.2026 | 0.1 |
| 157 | 20.58 | 8.1 | 0.193 | 0.2621 | 0.1 |
| 158 | 20.77 | 8.0 | 0.188 | 0.2755 | 0.1 |
| 159 | 21.38 | 7.6 | 0.160 | 0.2786 | 0.1 |
| 160 | 21.49 | 7.6 | 0.150 | 0.2035 | 0.1 |
| 161 | 21.91 | 7.3 | 0.128 | 0.0825 | 0.1 |
| 162 | 22.44 | 7.0 | 0.205 | 0.0582 | 0.5 |
| 163 | 22.68 | 6.9 | 0.327 | 0.1096 | 0.7 |
| 164 | 22.98 | 6.7 | 0.123 | 0.1559 | 0.1 |
| 165 | 23.22 | 6.6 | 0.245 | 0.0929 | 0.3 |
| 166 | 23.44 | 6.5 | 0.362 | 0.1119 | 0.5 |
| 167 | 24.35 | 6.0 | 0.518 | 0.2030 | 0.6 |
| 168 | 25.27 | 5.5 | 0.641 | 0.1666 | 1.1 |

The heat capacity comes to 2.53 MJ/(m³ K), and the last column to 0.193 W/(m K). The mean mode moves at 0.40 km/s and has a width of 0.32 THz, against a mean spacing between branches of 25.53/168 = 0.15 THz. Weighted by the particle conductivity, the median speed is 0.98 km/s, the median lifetime 1.2 ps and the median mean free path 1.1 nm.

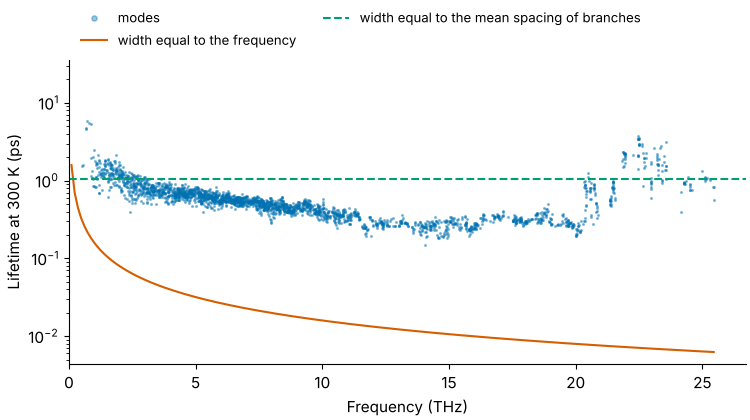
The lifetimes at 300 K of 2,500 modes of F3, picked at random from the mesh's distinct wave vectors. Modes below the dashed line overlap their neighbours, as do some above it where branches crowd. Below the solid line a mode would hardly oscillate, and none of those drawn lies there.

#### The conductivity

Conductivities are in W/(m K). x, y and z are the Cartesian axes in which the conventional cell's unit vectors are a = (1.000, 0.000, −0.001), b = (−0.161, 0.987, 0.000), c = (−0.164, −0.135, 0.977).

| T (K) | xx | yy | zz | yz | xz | xy | Mean as particles | Mean between branches | Mean in total | Width ÷ frequency, capped at 100%, mean by heat capacity |
| --- | --- | --- | --- | --- | --- | --- | --- | --- | --- | --- |
| 50 | 2.316 | 0.592 | 0.637 | 0.098 | −0.060 | −0.034 | 1.119 | 0.063 | 1.182 | 0.8% |
| 100 | 1.336 | 0.499 | 0.531 | 0.059 | −0.030 | −0.018 | 0.544 | 0.245 | 0.789 | 1.7% |
| 150 | 1.127 | 0.555 | 0.581 | 0.052 | −0.022 | −0.011 | 0.366 | 0.389 | 0.754 | 2.6% |
| 200 | 1.058 | 0.609 | 0.634 | 0.049 | −0.018 | −0.005 | 0.279 | 0.488 | 0.767 | 3.4% |
| 300 | 1.013 | 0.682 | 0.710 | 0.044 | −0.013 | 0.001 | 0.193 | 0.608 | 0.802 | 4.9% |
| 400 | 0.995 | 0.726 | 0.758 | 0.039 | −0.010 | 0.004 | 0.149 | 0.677 | 0.826 | 6.4% |
| 500 | 0.983 | 0.756 | 0.789 | 0.035 | −0.008 | 0.006 | 0.122 | 0.721 | 0.842 | 7.9% |
| 600 | 0.973 | 0.777 | 0.811 | 0.032 | −0.006 | 0.007 | 0.103 | 0.751 | 0.854 | 9.4% |
| 750 | 0.963 | 0.800 | 0.834 | 0.027 | −0.004 | 0.008 | 0.083 | 0.782 | 0.865 | 11.7% |
| 900 | 0.955 | 0.816 | 0.849 | 0.023 | −0.003 | 0.008 | 0.070 | 0.803 | 0.873 | 14.0% |

At 300 K the principal values are 0.650, 0.742 and 1.01, and the terms between branches give 76% of the mean. From 300 to 600 K the mean goes as T to the power 0.09, where particles with a classical heat capacity would give −1. The value at 50 K hangs on few modes, and is the least sure.

With the heat capacity C, the mean conductivity gives the diffusivity κ/C, which sets how fast a change of temperature spreads, and the effusivity √(κC), which sets how much heat a surface takes up.

| T (K) | κ (W/(m K)) | C (MJ/(m³ K)) | Diffusivity (mm²/s) | Effusivity (W √s/(m² K)) |
| --- | --- | --- | --- | --- |
| 100 | 0.789 | 1.23 | 0.640 | 990 |
| 300 | 0.802 | 2.53 | 0.316 | 1430 |
| 600 | 0.854 | 2.95 | 0.290 | 1590 |

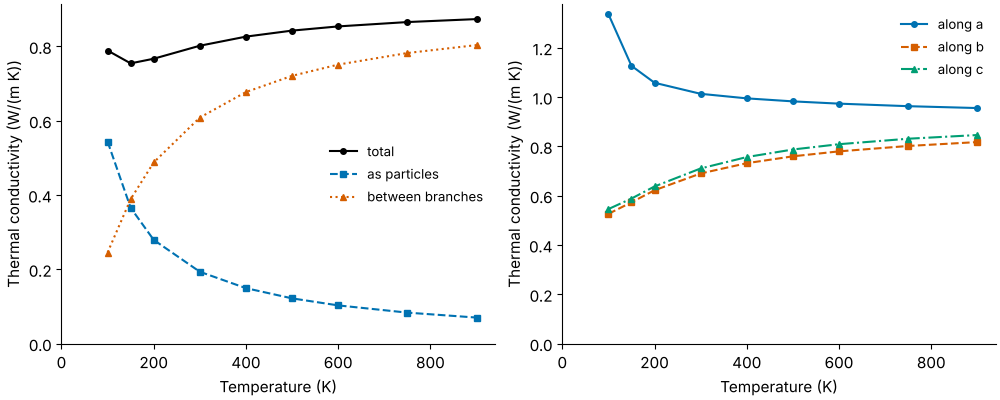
The lattice's thermal conductivity of F3, from the first run (on a mesh, with Lorentzian lines), as the mean over directions with its two parts (left), and in total along the conventional cell's axes (right).

#### Which phonons carry it

| Frequency (THz) | Particle conductivity at 300 K (mW/(m K)) |
| --- | --- |
| 0.00 to 1.28 | 68.0 |
| 1.28 to 2.55 | 52.3 |
| 2.55 to 3.83 | 22.3 |
| 3.83 to 5.10 | 14.1 |
| 5.10 to 6.38 | 6.6 |
| 6.38 to 7.66 | 6.0 |
| 7.66 to 8.93 | 4.8 |
| 8.93 to 10.21 | 3.2 |
| 10.21 to 11.48 | 2.0 |
| 11.48 to 12.76 | 0.9 |
| 12.76 to 14.04 | 1.7 |
| 14.04 to 15.31 | 1.4 |
| 15.31 to 16.59 | 1.6 |
| 16.59 to 17.86 | 1.8 |
| 17.86 to 19.14 | 1.2 |
| 19.14 to 20.42 | 1.2 |
| 20.42 to 21.69 | 0.4 |
| 21.69 to 22.97 | 1.4 |
| 22.97 to 24.24 | 1.0 |
| 24.24 to 25.52 | 1.6 |

| Mean free path up to (nm) | Share of the particle conductivity |
| --- | --- |
| 0.12 | 2.1% |
| 0.24 | 12.1% |
| 0.48 | 27.3% |
| 0.96 | 46.7% |
| 1.9 | 65.1% |
| 3.9 | 74.7% |
| 7.7 | 79.8% |

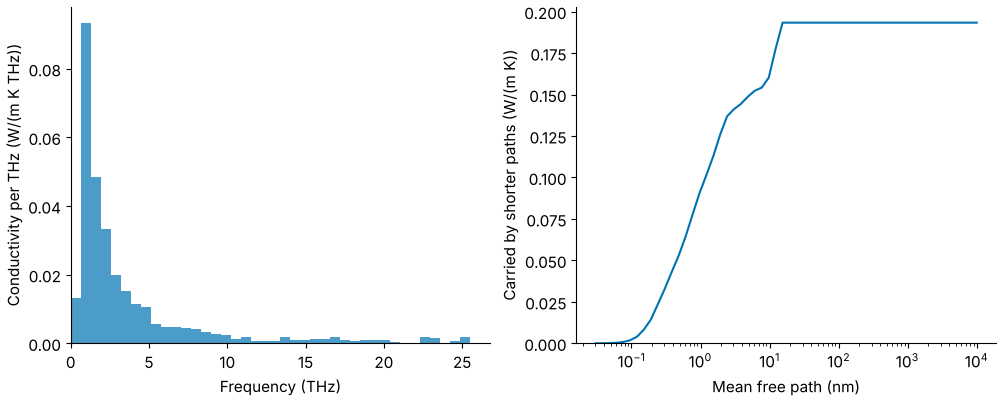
Which phonons of F3 carry the particle part of the conductivity at 300 K, by frequency (left) and accumulated over mean free path (right). Half of it comes from under 1.9 THz, and half from paths shorter than 1.1 nm.

Walls a distance L apart add a rate of about v/L to each mode. This is the mean conductivity with them, taking the terms between branches as unchanged, beside that of an isotopically pure crystal.

| T (K) | Large crystal | L = 10 nm | L = 30 nm | L = 100 nm | L = 1,000 nm | No isotopes |
| --- | --- | --- | --- | --- | --- | --- |
| 100 | 0.789 | 0.562 | 0.657 | 0.731 | 0.782 | 0.790 |
| 300 | 0.802 | 0.766 | 0.785 | 0.796 | 0.801 | 0.804 |
| 600 | 0.854 | 0.843 | 0.849 | 0.852 | 0.854 | 0.855 |

#### Convergence

At 300 K, as means over directions in W/(m K):

| Run | Wave vectors | Range of the constants (Å) | As particles | Between branches | Total |
| --- | --- | --- | --- | --- | --- |
| Main | 84 | 5.06 | 0.193 | 0.608 | 0.802 |
| Coarser mesh | 30 | 5.06 | 0.156 | 0.607 | 0.762 |
| Coarser mesh and shorter range | 30 | 4.15 | 0.137 | 0.613 | 0.750 |

The runs' differences give an error bar on the mean at 300 K. Where the finer mesh gives more, what a mesh misses is taken to go as its spacing.

| Source | Arithmetic | Change (W/(m K)) |
| --- | --- | --- |
| Mesh, carried on to an endless one | (0.802 − 0.762)/(∛(84/30) − 1) | 0.098 |
| Range of the constants | 0.750 − 0.762 | −0.012 |

The root of the sum of their squares is 0.099 W/(m K).

A finite mesh misses the longest sound waves, and relaxation times treat collisions that keep the crystal momentum as if they resisted the flow. Both tend to make the value too low, and leaving out four-phonon scattering and defects makes it too high.

### The polymorph's values

At 300 K the mean is 0.80 ± 0.10 W/(m K). That bar is the mean's alone, and covers the mesh and the range of the third-order constants, but those constants weren't tested against DFT for F3. It doesn't cover the harmonic supercell's size, four-phonon scattering, the shift of frequencies with temperature or defects, which may matter more.

At 300 K F3 conducts 1.01, 0.690 and 0.710 W/(m K) along its conventional axes a, b and c. Half of its particle part comes from mean free paths under 1.1 nm, and grains of 30 nm would bring the mean down to 0.785 W/(m K).

The potential has no spins, so magnetic order, its heat capacity and its coupling to the lattice are left out. In F3 48% of the rms force at 600 K isn't harmonic, so its values at that temperature and above are rough. No separate long-range electric term is added to the phonons, so the splitting of longitudinal from transverse optical modes is missing at Γ and rough near it. The values are for a perfect crystal, and assume that the phase survives at each temperature.





Further known sources of error: the Lorentzian lines, which overstate the terms between branches.

## Inelastic neutron scattering of polymorph F3

The phonons here are calculated in the learned interatomic potential that was used for the structure search.

A neutron that creates a phonon loses that phonon's energy, so the scattering at each momentum transfer Q maps the spectrum. For one mode of angular frequency ω and eigenvector e, the strength is |Σ b·exp(−Q·U·Q/2)·(Q·e)/√m|²·(n + 1)·ħ/(2ω). Σ runs over the primitive cell's N atoms, b is the natural element's coherent scattering length in pymatgen's table, U the atom's mean square displacement, m its mass and n the mode's occupation. The dynamical matrix is taken at Q with the atoms' positions in its phases, so e already holds the phase factor through which the atoms interfere. S(Q, E) is the sum of the strengths in an energy bin, averaged over the directions of Q, and divided by N and by the bin's width. Modes under 0.1 THz are left out.

Polymorph F3's values are those of ordering F3-4 (P1, 56 atoms) alone. It stands for 100% of the weight at 300 K, which is its own and that of any other orderings that weren't calculated and are assigned to it. It is periodic, so disorder among the sites isn't included.

### Polymorph F3

The phonons are the learned potential's, from a supercell of 3024 atoms. In each of 40 shells of Q, 0.25 1/Å thick, 100 vectors were drawn at random. The table gives S(Q, E) in thousandths of fm² per meV and atom, averaged over ranges of Q in 1/Å. Empty rows are skipped. Below the optical modes the scattering comes from few of the vectors, and is the least sure. Warming fills the low modes, but its thermal factor also weakens every one-phonon line, so the warm spectrum can lie under the cold one at high energies.

| Energy (meV) | 20 K, Q 0 to 2 | 20 K, Q 2 to 4 | 20 K, Q 4 to 6 | 20 K, Q 6 to 8 | 20 K, Q 8 to 10 | 300 K, Q 2 to 10 |
| --- | --- | --- | --- | --- | --- | --- |
| 0.0 to 2.6 | 0.6 | 9.7 | 22.1 | 57.7 | 58.7 | 194.6 |
| 2.6 to 5.2 | 1.7 | 36.0 | 84.0 | 139.2 | 189.1 | 294.3 |
| 5.2 to 7.8 | 2.6 | 49.1 | 115.5 | 192.5 | 259.2 | 287.7 |
| 7.8 to 10.5 | 2.4 | 42.7 | 99.9 | 172.7 | 233.0 | 206.6 |
| 10.5 to 13.1 | 2.0 | 39.9 | 93.3 | 158.6 | 212.3 | 163.3 |
| 13.1 to 15.7 | 1.6 | 29.6 | 71.8 | 127.8 | 171.7 | 114.1 |
| 15.7 to 18.3 | 2.0 | 30.2 | 75.1 | 131.9 | 181.9 | 108.0 |
| 18.3 to 20.9 | 2.2 | 28.1 | 69.0 | 120.1 | 162.2 | 90.9 |
| 20.9 to 23.5 | 2.5 | 27.3 | 64.2 | 113.1 | 157.7 | 80.8 |
| 23.5 to 26.1 | 2.6 | 23.1 | 57.3 | 101.8 | 144.0 | 66.9 |
| 26.1 to 28.8 | 2.6 | 20.9 | 52.0 | 89.2 | 125.3 | 57.0 |
| 28.8 to 31.4 | 2.8 | 16.6 | 40.2 | 73.6 | 101.2 | 41.9 |
| 31.4 to 34.0 | 3.3 | 16.8 | 41.2 | 72.3 | 106.0 | 40.0 |
| 34.0 to 36.6 | 2.8 | 13.2 | 33.2 | 60.9 | 88.3 | 33.2 |
| 36.6 to 39.2 | 2.9 | 12.1 | 30.3 | 54.3 | 78.8 | 29.9 |
| 39.2 to 41.8 | 2.1 | 9.1 | 22.6 | 40.8 | 59.6 | 23.6 |
| 41.8 to 44.4 | 1.4 | 6.2 | 15.3 | 28.8 | 40.9 | 16.5 |
| 44.4 to 47.1 | 1.1 | 4.6 | 13.1 | 23.0 | 33.5 | 13.7 |
| 47.1 to 49.7 | 0.7 | 3.2 | 8.9 | 16.1 | 23.0 | 9.6 |
| 49.7 to 52.3 | 0.6 | 2.8 | 7.9 | 13.5 | 20.9 | 8.3 |
| 52.3 to 54.9 | 0.5 | 2.1 | 5.3 | 8.6 | 14.9 | 5.9 |
| 54.9 to 57.5 | 0.3 | 2.3 | 6.3 | 11.2 | 16.8 | 6.7 |
| 57.5 to 60.1 | 0.4 | 3.7 | 10.3 | 18.3 | 26.0 | 10.2 |
| 60.1 to 62.7 | 0.5 | 3.5 | 9.7 | 15.4 | 24.1 | 9.0 |
| 62.7 to 65.4 | 0.3 | 2.4 | 6.0 | 10.5 | 16.8 | 6.0 |
| 65.4 to 68.0 | 0.4 | 3.0 | 8.0 | 13.8 | 20.9 | 7.3 |
| 68.0 to 70.6 | 0.3 | 1.8 | 5.0 | 8.4 | 13.2 | 4.6 |
| 70.6 to 73.2 | 0.4 | 1.7 | 4.6 | 7.9 | 12.0 | 4.2 |
| 73.2 to 75.8 | 0.5 | 2.0 | 5.0 | 9.0 | 14.1 | 5.0 |
| 75.8 to 78.4 | 0.5 | 2.2 | 6.0 | 10.8 | 15.6 | 5.7 |
| 78.4 to 81.0 | 0.3 | 1.3 | 3.4 | 6.1 | 9.2 | 3.1 |
| 81.0 to 83.7 | 0.6 | 2.1 | 5.8 | 10.4 | 15.3 | 5.2 |
| 83.7 to 86.3 | 0.7 | 2.6 | 6.8 | 11.2 | 17.8 | 5.3 |
| 86.3 to 88.9 | 0.4 | 1.2 | 3.1 | 5.8 | 8.4 | 2.4 |
| 88.9 to 91.5 | 0.1 | 0.7 | 2.1 | 3.5 | 5.0 | 1.3 |
| 91.5 to 94.1 | 0.1 | 1.0 | 2.8 | 4.9 | 6.4 | 1.6 |
| 94.1 to 96.7 | 0.2 | 1.2 | 3.4 | 5.5 | 8.9 | 2.1 |
| 96.7 to 99.3 | 0.1 | 0.4 | 1.1 | 1.6 | 2.5 | 0.6 |
| 99.3 to 102.0 | 0.1 | 0.4 | 1.3 | 2.0 | 2.9 | 0.7 |
| 102.0 to 104.6 | 0.0 | 0.1 | 0.5 | 0.9 | 1.2 | 0.3 |
| 104.6 to 107.2 | 0.0 | 0.2 | 0.7 | 1.0 | 1.5 | 0.3 |

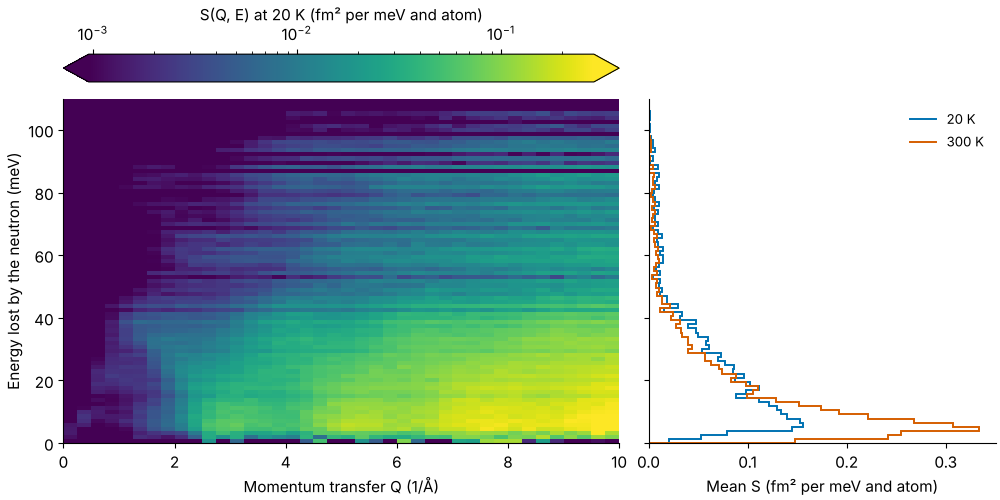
The coherent one-phonon scattering by a powder of F3 at 20 K (left, on a logarithmic scale), and its mean over Q from 2 to 10 1/Å at two temperatures (right). The speckle comes from sampling 100 vectors in each shell of Q.

These are the peaks of the mean spectrum at 20 K. A peak is a bin, 1.31 meV wide, that stands over three combined standard errors above the dip between it and any higher one. The search starts after the first bin that lies wholly above 0.1 THz, and at most the ten highest are listed.

| Energy (meV) | THz | S (fm² per meV and atom) | Standard error of S over ten batches of directions |
| --- | --- | --- | --- |
| 5.9 | 1.42 | 0.1556 | ±0.0029 |
| 17.6 | 4.27 | 0.1112 | ±0.0012 |
| 21.6 | 5.21 | 0.0959 | ±0.0011 |
| 30.7 | 7.43 | 0.0615 | ±0.0005 |
| 38.6 | 9.32 | 0.0478 | ±0.0002 |
| 41.2 | 9.96 | 0.0340 | ±0.0004 |
| 43.8 | 10.59 | 0.0301 | ±0.0003 |
| 49.0 | 11.85 | 0.0138 | ±0.0001 |
| 59.5 | 14.38 | 0.0148 | ±0.0002 |
| 62.1 | 15.01 | 0.0147 | ±0.0002 |

### Limits

As a test, six supercells were drawn from the harmonic phonons' own distribution of displacements, with zero-point motion. This is the rms force that the harmonic constants miss in them, as a share of the whole, at the first of 100, 300 and 600 K where it passes 40%. The test's supercell is smaller than the phonons', and has harmonic constants of its own. A large share need not shift an element's mean frequency much.

| T (K) | All atoms of F3 | F | Ti | Mn | Fe | Zr | Sn |
| --- | --- | --- | --- | --- | --- | --- | --- |
| 600 | 48% | 53% | 54% | 42% | 33% | 36% | 36% |

The bars cover the sampling alone. Incoherent scattering, absorption, scattering by several phonons and the modes' widths are left out, as is which Q and E an instrument can reach. In F3 48% of the rms force at 600 K isn't harmonic, so its values at that temperature and above are rough. No separate long-range electric term is added to the phonons, so the splitting of longitudinal from transverse optical modes is missing at Γ and rough near it. The potential has no spins, and magnetic scattering is left out.

## Powder patterns and thermal motion of polymorph F3

DFT here is VASP in r²SCAN+rVV10.

The phonons here are calculated in the learned interatomic potential that was used for the structure search.

A powder pattern is how a laboratory would recognise the phase. The lines' places follow from the cell by Bragg's law, λ = 2d sin θ, and their strengths from the structure factor F = Σ f·exp(−2π² g·U·g)·exp(2πi g·r), summed over the atoms. Here g is the reciprocal vector of length 1/d, r an atom's place, U its tensor of mean square displacements, and f its scattering strength. For X-rays f starts at the atomic number and falls with sin θ/λ, and for neutrons it's a fixed length, which doesn't grow with the atomic number. Both come from standard tables for neutral, natural atoms. The wavelength is set to λ = 1.5406 Å (copper Kα₁) throughout.

Polymorph F3's values are those of ordering F3-4 (P1, 56 atoms) alone. It stands for 100% of the weight at 300 K, which is its own and that of any other orderings that weren't calculated and are assigned to it. It is periodic, so disorder among the sites isn't included.

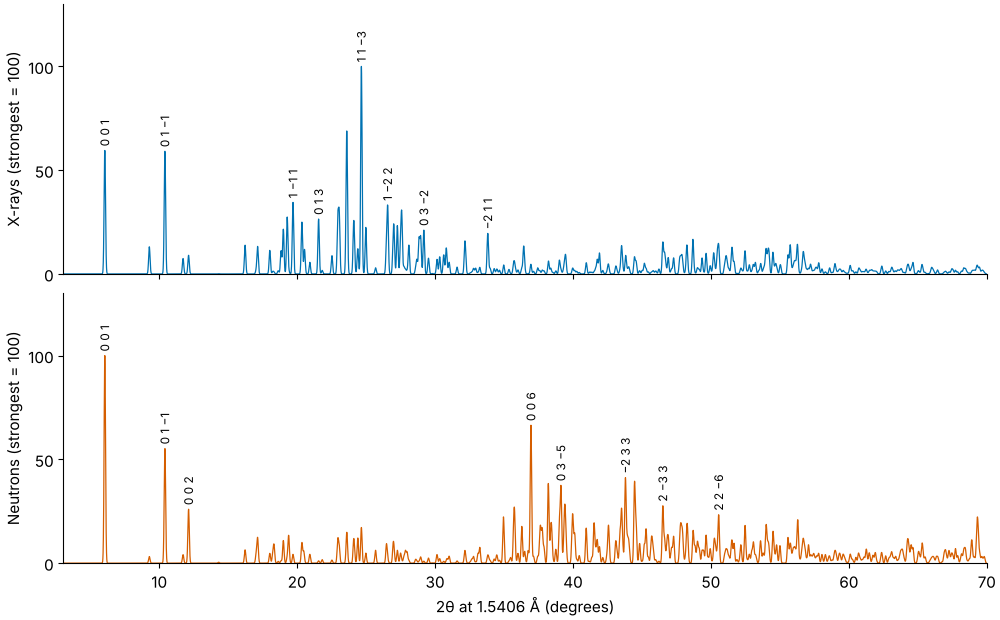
The calculated powder pattern of F3, for X-rays (top) and neutrons (bottom). Lines are given a full width of 0.12°, and some strong peaks are labelled, in the conventional cell of F3, by the reflection that adds the most at their top.

### Polymorph F3

DFT's static cell, in P1, has a = 5.287, b = 9.695 and c = 14.837 Å, with α = 95.9°, β = 99.4° and γ = 99.4°. The thermal strain comes from the learned potential's phonons in twelve strained cells. To first order it is the elastic compliance times Σ E·γ/V, where E is a mode's energy with its zero-point part, γ its Grüneisen tensor and V the volume. At 300 K that gives 0.91%, 0.22% and 0.69% along a, b and c. The cell then has a = 5.335, b = 9.716 and c = 14.940 Å, with α = 95.7°, β = 100.1° and γ = 98.9°, which is 1.8% larger in volume. The fractional coordinates are left as DFT's.

#### Thermal motion

An atom of mass m has U = Σ E·e·e*/(m·ω²), averaged over the mesh's wave vectors and summed over the branches, where E is a mode's energy with its zero-point part and e the atom's part of its eigenvector. These come from the learned potential's harmonic phonons, on a mesh of 12×6×4. A finite mesh misses a little of the longest waves' motion. At 300 K the distinct sites have the following, in Å², with B = 8π²U for the mean.

| Element and Wyckoff letter | x | y | z | Least U | Middle | Greatest | Mean U | B |
| --- | --- | --- | --- | --- | --- | --- | --- | --- |
| F a | 0.0159 | 0.3025 | 0.6976 | 0.0083 | 0.0220 | 0.0348 | 0.0217 | 1.71 |
| F a | 0.7685 | 0.9831 | 0.1473 | 0.0064 | 0.0109 | 0.0256 | 0.0143 | 1.13 |
| F a | 0.1344 | 0.1580 | 0.8388 | 0.0123 | 0.0425 | 0.0673 | 0.0407 | 3.21 |
| F a | 0.2264 | 0.1290 | 0.2464 | 0.0088 | 0.0106 | 0.0145 | 0.0113 | 0.89 |
| F a | 0.6947 | 0.8261 | 0.7963 | 0.0084 | 0.0167 | 0.0373 | 0.0208 | 1.64 |
| F a | 0.9940 | 0.4603 | 0.2092 | 0.0071 | 0.0140 | 0.0206 | 0.0139 | 1.10 |
| F a | 0.0083 | 0.4139 | 0.8648 | 0.0073 | 0.0158 | 0.0225 | 0.0152 | 1.20 |
| F a | 0.8937 | 0.1351 | 0.4175 | 0.0088 | 0.0170 | 0.0348 | 0.0202 | 1.59 |
| F a | 0.9110 | 0.2250 | 0.0911 | 0.0065 | 0.0105 | 0.0160 | 0.0110 | 0.87 |
| F a | 0.6452 | 0.3400 | 0.4064 | 0.0064 | 0.0168 | 0.0247 | 0.0160 | 1.26 |
| F a | 0.6788 | 0.0671 | 0.7218 | 0.0107 | 0.0314 | 0.0493 | 0.0305 | 2.41 |
| F a | 0.6006 | 0.4515 | 0.5758 | 0.0076 | 0.0209 | 0.0279 | 0.0188 | 1.49 |
| F a | 0.7433 | 0.2202 | 0.2390 | 0.0084 | 0.0118 | 0.0141 | 0.0114 | 0.90 |
| F a | 0.8365 | 0.4521 | 0.0228 | 0.0099 | 0.0145 | 0.0173 | 0.0139 | 1.10 |
| F a | 0.6872 | 0.1902 | 0.8938 | 0.0108 | 0.0300 | 0.0543 | 0.0317 | 2.50 |
| F a | 0.5643 | 0.3232 | 0.7431 | 0.0084 | 0.0239 | 0.0296 | 0.0206 | 1.63 |
| F a | 0.3597 | 0.0748 | 0.4232 | 0.0073 | 0.0271 | 0.0343 | 0.0229 | 1.81 |
| F a | 0.4499 | 0.3914 | 0.2297 | 0.0074 | 0.0120 | 0.0226 | 0.0140 | 1.11 |
| F a | 0.2786 | 0.2051 | 0.5690 | 0.0090 | 0.0281 | 0.0417 | 0.0262 | 2.07 |
| F a | 0.3458 | 0.3972 | 0.0266 | 0.0094 | 0.0120 | 0.0225 | 0.0146 | 1.15 |
| F a | 0.0739 | 0.4344 | 0.5417 | 0.0075 | 0.0248 | 0.0403 | 0.0242 | 1.91 |
| F a | 0.3944 | 0.1705 | 0.0862 | 0.0064 | 0.0126 | 0.0150 | 0.0113 | 0.89 |
| F a | 0.5396 | 0.7647 | 0.6164 | 0.0144 | 0.0325 | 0.0383 | 0.0284 | 2.24 |
| F a | 0.6322 | 0.5795 | 0.1526 | 0.0058 | 0.0162 | 0.0169 | 0.0130 | 1.02 |
| F a | 0.3977 | 0.9024 | 0.9315 | 0.0099 | 0.0315 | 0.0485 | 0.0300 | 2.37 |
| F a | 0.9792 | 0.5875 | 0.3906 | 0.0081 | 0.0144 | 0.0245 | 0.0157 | 1.24 |
| F a | 0.8880 | 0.6077 | 0.7332 | 0.0161 | 0.0220 | 0.0400 | 0.0261 | 2.06 |
| F a | 0.9052 | 0.7982 | 0.2477 | 0.0084 | 0.0173 | 0.0338 | 0.0199 | 1.57 |
| F a | 0.9411 | 0.9724 | 0.9821 | 0.0090 | 0.0114 | 0.0190 | 0.0132 | 1.04 |
| F a | 0.5037 | 0.5903 | 0.4259 | 0.0078 | 0.0117 | 0.0224 | 0.0140 | 1.11 |
| F a | 0.9357 | 0.6821 | 0.9162 | 0.0104 | 0.0146 | 0.0232 | 0.0161 | 1.27 |
| F a | 0.9446 | 0.8759 | 0.4245 | 0.0107 | 0.0342 | 0.0711 | 0.0387 | 3.05 |
| F a | 0.3642 | 0.5683 | 0.7167 | 0.0101 | 0.0261 | 0.0480 | 0.0280 | 2.21 |
| F a | 0.8577 | 0.0157 | 0.5655 | 0.0101 | 0.0349 | 0.0774 | 0.0408 | 3.22 |
| F a | 0.3642 | 0.6814 | 0.2679 | 0.0073 | 0.0115 | 0.0171 | 0.0120 | 0.95 |
| F a | 0.7131 | 0.7588 | 0.0552 | 0.0067 | 0.0129 | 0.0294 | 0.0164 | 1.29 |
| F a | 0.4096 | 0.6167 | 0.9089 | 0.0096 | 0.0135 | 0.0233 | 0.0155 | 1.22 |
| F a | 0.1039 | 0.8995 | 0.7188 | 0.0184 | 0.0249 | 0.0511 | 0.0315 | 2.48 |
| F a | 0.1650 | 0.3578 | 0.3621 | 0.0081 | 0.0171 | 0.0181 | 0.0144 | 1.14 |
| F a | 0.5564 | 0.9477 | 0.2906 | 0.0061 | 0.0134 | 0.0196 | 0.0130 | 1.03 |
| F a | 0.9461 | 0.6884 | 0.5731 | 0.0080 | 0.0158 | 0.0339 | 0.0192 | 1.52 |
| F a | 0.2667 | 0.9102 | 0.1301 | 0.0067 | 0.0125 | 0.0177 | 0.0123 | 0.97 |
| F a | 0.2998 | 0.9461 | 0.5633 | 0.0095 | 0.0324 | 0.0500 | 0.0306 | 2.42 |
| F a | 0.2356 | 0.6586 | 0.0746 | 0.0070 | 0.0121 | 0.0198 | 0.0130 | 1.02 |
| Ti a | 0.8394 | 0.7611 | 0.6849 | 0.0082 | 0.0169 | 0.0207 | 0.0153 | 1.21 |
| Ti a | 0.8432 | 0.2140 | 0.7997 | 0.0088 | 0.0107 | 0.0148 | 0.0114 | 0.90 |
| Mn a | 0.0906 | 0.0264 | 0.4971 | 0.0080 | 0.0114 | 0.0126 | 0.0106 | 0.84 |
| Mn a | 0.1301 | 0.5316 | 0.9715 | 0.0059 | 0.0070 | 0.0073 | 0.0067 | 0.53 |
| Mn a | 0.2543 | 0.5138 | 0.3164 | 0.0064 | 0.0066 | 0.0084 | 0.0071 | 0.56 |
| Fe a | 0.8068 | 0.5271 | 0.4814 | 0.0065 | 0.0077 | 0.0093 | 0.0078 | 0.62 |
| Fe a | 0.0798 | 0.0631 | 0.1102 | 0.0050 | 0.0059 | 0.0094 | 0.0068 | 0.54 |
| Zr a | 0.6495 | 0.3643 | 0.1242 | 0.0044 | 0.0053 | 0.0068 | 0.0055 | 0.44 |
| Zr a | 0.5671 | 0.7878 | 0.1784 | 0.0043 | 0.0064 | 0.0074 | 0.0060 | 0.47 |
| Sn a | 0.5640 | 0.1491 | 0.3337 | 0.0052 | 0.0075 | 0.0084 | 0.0070 | 0.55 |
| Sn a | 0.6698 | 0.7992 | 0.9253 | 0.0064 | 0.0082 | 0.0103 | 0.0083 | 0.66 |
| Sn a | 0.3218 | 0.3883 | 0.6472 | 0.0066 | 0.0079 | 0.0096 | 0.0080 | 0.63 |

| T (K) | Mean U of F | Mean U of Ti | Mean U of Mn | Mean U of Fe | Mean U of Zr | Mean U of Sn |
| --- | --- | --- | --- | --- | --- | --- |
| 0 | 0.0046 | 0.0022 | 0.0016 | 0.0016 | 0.0011 | 0.0012 |
| 100 | 0.0081 | 0.0050 | 0.0032 | 0.0029 | 0.0022 | 0.0028 |
| 200 | 0.0140 | 0.0091 | 0.0056 | 0.0050 | 0.0040 | 0.0053 |
| 300 | 0.0202 | 0.0134 | 0.0082 | 0.0073 | 0.0058 | 0.0078 |
| 400 | 0.0265 | 0.0177 | 0.0108 | 0.0096 | 0.0076 | 0.0103 |
| 600 | 0.0393 | 0.0263 | 0.0160 | 0.0143 | 0.0113 | 0.0154 |
| 900 | 0.0587 | 0.0394 | 0.0239 | 0.0213 | 0.0169 | 0.0230 |

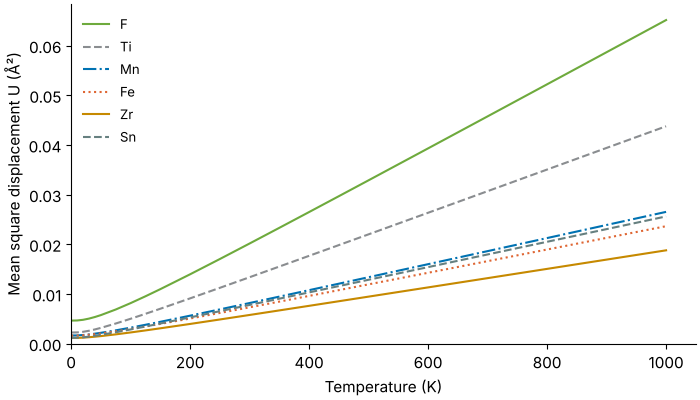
The harmonic mean square displacement along one direction in F3, averaged over directions and over each element's atoms. What remains at 0 K is zero-point motion.

#### The strongest X-ray line, worked through

For 1 1 −3, d = 3.6077 Å, so 2θ = 24.66° and sin θ/λ = 0.1386 per Å. Each element's sum is over its atoms in the calculated cell of 56, and holds their phases and thermal factors.

| Element | f (electrons) | Sum, real part | Imaginary part |
| --- | --- | --- | --- |
| F | 7.74 | −0.614 | −3.143 |
| Ti | 18.02 | −1.471 | −1.099 |
| Mn | 21.17 | −0.296 | −2.589 |
| Fe | 22.24 | 1.137 | −1.545 |
| Zr | 34.31 | −0.207 | −1.666 |
| Sn | 44.01 | −0.465 | −2.870 |

Adding f times each sum gives |F| = 319.3 electrons. The line's strength is |F|² times the number of equivalent reflections, 2, times the Lorentz and polarisation factor (1 + cos²2θ)/(sin²θ·cos θ) = 41.0. Neutrons have the same form without the factor 1 + cos²2θ.

#### Lines

From 2θ = 3.1° to 70°, 470 distinct reflections reach 1% of the strongest for X-rays or for neutrons. These are the 150 strongest. Reflections that overlap are listed apart.

| h k l | d (Å) | 2θ (°) | Equivalents | X-ray F (electrons) | X-ray strength (strongest = 100) | Neutron F (fm) | Neutron strength (strongest = 100) |
| --- | --- | --- | --- | --- | --- | --- | --- |
| 0 0 1 | 14.5841 | 6.06 | 2 | 59.0 | 59.5 | 29.9 | 100.0 |
| 0 1 0 | 9.5196 | 9.28 | 2 | 42.5 | 13.1 | 8.2 | 3.2 |
| 0 1 −1 | 8.4891 | 10.41 | 2 | 101.5 | 59.1 | 38.1 | 55.3 |
| 0 1 1 | 7.5386 | 11.73 | 2 | 40.6 | 7.4 | 11.7 | 4.1 |
| 0 0 2 | 7.2920 | 12.13 | 2 | 46.2 | 9.0 | 30.4 | 26.0 |
| 0 1 2 | 5.4586 | 16.22 | 2 | 77.1 | 13.8 | 20.1 | 6.4 |
| 1 0 0 | 5.1710 | 17.13 | 2 | 79.1 | 13.1 | 28.9 | 11.9 |
| 1 −1 0 | 4.9195 | 18.02 | 2 | 77.7 | 11.4 | 19.2 | 4.7 |
| −1 1 1 | 4.8376 | 18.32 | 2 | 21.1 | 0.8 | 25.5 | 8.1 |
| 0 2 −1 | 4.7077 | 18.83 | 2 | 80.5 | 11.1 | 9.7 | 1.1 |
| 1 0 −2 | 4.6674 | 19.00 | 2 | 112.9 | 21.5 | 30.6 | 10.9 |
| 1 0 1 | 4.6004 | 19.28 | 2 | 129.0 | 27.2 | 15.0 | 2.5 |
| 0 1 −3 | 4.5754 | 19.38 | 2 | 30.9 | 1.5 | 34.3 | 13.1 |
| 1 −1 1 | 4.5033 | 19.70 | 2 | 148.4 | 34.5 | 19.8 | 4.2 |
| 0 2 1 | 4.3619 | 20.34 | 2 | 130.5 | 24.9 | 31.0 | 9.8 |
| 1 1 −1 | 4.3340 | 20.48 | 2 | 17.4 | 0.4 | 23.3 | 5.5 |
| −1 1 2 | 4.3216 | 20.54 | 2 | 89.8 | 11.6 | 5.8 | 0.3 |
| 0 1 3 | 4.1194 | 21.55 | 2 | 142.6 | 26.4 | 11.1 | 1.1 |
| 1 0 −3 | 3.9448 | 22.52 | 2 | 86.2 | 8.8 | 13.3 | 1.5 |
| 1 −1 2 | 3.8718 | 22.95 | 2 | 148.2 | 25.0 | 35.3 | 10.0 |
| 1 1 1 | 3.8559 | 23.05 | 2 | 86.2 | 8.4 | 21.1 | 3.6 |
| 1 −2 0 | 3.8545 | 23.06 | 2 | 129.4 | 18.9 | 22.5 | 4.0 |
| 0 2 2 | 3.7693 | 23.58 | 2 | 201.4 | 43.7 | 33.2 | 8.4 |
| −1 2 1 | 3.7641 | 23.62 | 2 | 163.6 | 28.8 | 30.9 | 7.3 |
| 1 −2 1 | 3.6900 | 24.10 | 2 | 145.8 | 21.9 | 37.0 | 10.0 |
| −1 1 3 | 3.6820 | 24.15 | 2 | 77.6 | 6.2 | 20.2 | 3.0 |
| 0 0 4 | 3.6460 | 24.39 | 2 | 98.3 | 9.7 | 31.0 | 6.9 |
| 1 1 −3 | 3.6077 | 24.66 | 2 | 319.3 | 100.0 | 49.6 | 17.2 |
| 0 1 −4 | 3.5619 | 24.98 | 2 | 153.2 | 22.4 | 26.6 | 4.8 |
| −1 2 2 | 3.4657 | 25.68 | 2 | 57.4 | 3.0 | 30.9 | 6.2 |
| 1 1 2 | 3.3638 | 26.48 | 2 | 125.1 | 13.2 | 38.5 | 9.0 |
| 1 −2 2 | 3.3524 | 26.57 | 2 | 189.7 | 30.2 | 16.4 | 1.6 |
| 1 2 −1 | 3.3041 | 26.96 | 2 | 129.1 | 13.5 | 36.7 | 7.9 |
| 1 0 −4 | 3.2965 | 27.03 | 2 | 139.6 | 15.8 | 27.8 | 4.5 |
| 1 −1 3 | 3.2703 | 27.25 | 2 | 118.0 | 11.1 | 21.2 | 2.6 |
| 0 1 4 | 3.2669 | 27.28 | 2 | 128.9 | 13.2 | 25.8 | 3.8 |
| 1 0 3 | 3.2416 | 27.49 | 2 | 128.0 | 12.8 | 28.5 | 4.6 |
| 1 2 0 | 3.2314 | 27.58 | 2 | 188.2 | 27.4 | 13.7 | 1.1 |
| 0 2 3 | 3.2007 | 27.85 | 2 | 52.8 | 2.1 | 31.9 | 5.7 |
| 0 3 0 | 3.1732 | 28.10 | 2 | 136.4 | 13.8 | 15.7 | 1.3 |
| −1 1 4 | 3.1101 | 28.68 | 2 | 95.9 | 6.5 | 12.9 | 0.9 |
| 0 2 −4 | 3.0937 | 28.84 | 2 | 153.2 | 16.5 | 12.7 | 0.8 |
| −1 2 3 | 3.0812 | 28.95 | 2 | 156.9 | 17.2 | 23.9 | 2.9 |
| 0 3 −2 | 3.0577 | 29.18 | 2 | 175.4 | 21.1 | 13.7 | 1.0 |
| 1 2 1 | 3.0242 | 29.51 | 2 | 94.2 | 5.9 | 20.0 | 2.0 |
| 1 −2 3 | 2.9629 | 30.14 | 2 | 104.6 | 7.0 | 29.4 | 4.1 |
| 1 −3 0 | 2.9441 | 30.33 | 2 | 114.4 | 8.3 | 21.5 | 2.2 |
| 0 0 5 | 2.9168 | 30.63 | 2 | 121.8 | 9.2 | 13.8 | 0.9 |
| 1 1 3 | 2.9002 | 30.81 | 2 | 136.6 | 11.4 | 9.8 | 0.4 |
| −1 3 1 | 2.8808 | 31.02 | 2 | 96.1 | 5.6 | 27.0 | 3.3 |
| 0 3 2 | 2.7812 | 32.16 | 2 | 132.5 | 9.8 | 27.1 | 3.1 |
| 0 1 5 | 2.6931 | 33.24 | 2 | 77.4 | 3.1 | 40.7 | 6.6 |
| −1 1 5 | 2.6499 | 33.80 | 2 | 117.6 | 6.9 | 25.4 | 2.5 |
| −2 1 1 | 2.6476 | 33.83 | 2 | 160.2 | 12.8 | 13.0 | 0.7 |
| 1 3 −1 | 2.5647 | 34.96 | 2 | 42.6 | 0.8 | 75.9 | 20.9 |
| 0 3 3 | 2.5129 | 35.70 | 2 | 77.6 | 2.7 | 60.6 | 12.8 |
| 1 1 4 | 2.5093 | 35.75 | 2 | 81.6 | 2.9 | 44.4 | 6.9 |
| −1 3 3 | 2.5081 | 35.77 | 2 | 46.8 | 1.0 | 59.8 | 12.4 |
| −2 2 1 | 2.4739 | 36.28 | 2 | 27.9 | 0.3 | 67.7 | 15.5 |
| 2 0 1 | 2.4648 | 36.42 | 2 | 158.2 | 10.6 | 10.5 | 0.4 |
| 2 1 −1 | 2.4441 | 36.74 | 2 | 11.7 | 0.1 | 42.1 | 5.9 |
| 1 2 −5 | 2.4329 | 36.92 | 2 | 17.7 | 0.1 | 42.8 | 6.0 |
| 0 1 −6 | 2.4316 | 36.94 | 2 | 73.8 | 2.2 | 58.2 | 11.1 |
| 0 0 6 | 2.4307 | 36.95 | 2 | 61.9 | 1.6 | 99.5 | 32.4 |
| 2 1 −2 | 2.4301 | 36.96 | 2 | 44.0 | 0.8 | 75.9 | 18.9 |
| 2 1 0 | 2.3914 | 37.58 | 2 | 61.8 | 1.5 | 43.5 | 6.0 |
| 1 −1 5 | 2.3883 | 37.63 | 2 | 20.4 | 0.2 | 58.3 | 10.8 |
| 1 0 −6 | 2.3853 | 37.68 | 2 | 11.3 | 0.1 | 41.8 | 5.5 |
| 0 4 0 | 2.3799 | 37.77 | 2 | 51.7 | 1.0 | 60.2 | 11.4 |
| −1 2 5 | 2.3723 | 37.90 | 2 | 60.9 | 1.4 | 48.3 | 7.3 |
| 0 2 5 | 2.3552 | 38.18 | 2 | 38.0 | 0.6 | 47.0 | 6.8 |
| 0 4 −2 | 2.3539 | 38.20 | 2 | 45.2 | 0.8 | 74.9 | 17.3 |
| 2 1 −3 | 2.3525 | 38.23 | 2 | 81.8 | 2.6 | 70.4 | 15.3 |
| 2 −1 2 | 2.3435 | 38.38 | 2 | 82.7 | 2.6 | 62.9 | 12.1 |
| 1 1 −6 | 2.3393 | 38.45 | 2 | 34.4 | 0.4 | 65.1 | 12.9 |
| 1 −4 0 | 2.3218 | 38.75 | 2 | 63.5 | 1.5 | 47.2 | 6.7 |
| 1 −4 1 | 2.3069 | 39.01 | 2 | 84.5 | 2.6 | 69.7 | 14.4 |
| 0 3 −5 | 2.3005 | 39.13 | 2 | 53.5 | 1.0 | 77.2 | 17.6 |
| 2 0 2 | 2.3002 | 39.13 | 2 | 17.5 | 0.1 | 74.4 | 16.3 |
| 0 2 −6 | 2.2877 | 39.35 | 2 | 88.0 | 2.8 | 48.8 | 7.0 |
| 0 1 6 | 2.2854 | 39.39 | 2 | 57.3 | 1.2 | 53.8 | 8.4 |
| 2 1 1 | 2.2838 | 39.42 | 2 | 42.2 | 0.6 | 71.0 | 14.7 |
| −1 4 1 | 2.2793 | 39.50 | 2 | 9.7 | 0.0 | 43.3 | 5.4 |
| 0 4 −3 | 2.2556 | 39.94 | 2 | 19.0 | 0.1 | 64.8 | 11.9 |
| 0 3 4 | 2.2538 | 39.97 | 2 | 79.1 | 2.2 | 47.4 | 6.4 |
| 2 −2 2 | 2.2516 | 40.01 | 2 | 46.7 | 0.8 | 60.8 | 10.5 |
| 1 3 2 | 2.2455 | 40.12 | 2 | 68.6 | 1.6 | 69.0 | 13.4 |
| −2 3 1 | 2.2022 | 40.95 | 2 | 29.0 | 0.3 | 56.2 | 8.6 |
| 1 2 −6 | 2.1729 | 41.53 | 2 | 55.6 | 1.0 | 84.6 | 19.0 |
| 2 −1 3 | 2.1615 | 41.76 | 2 | 107.0 | 3.6 | 60.8 | 9.7 |
| 1 3 −5 | 2.1227 | 42.56 | 2 | 102.1 | 3.1 | 50.9 | 6.6 |
| 2 2 0 | 2.1215 | 42.58 | 2 | 27.4 | 0.2 | 46.7 | 5.5 |
| 2 −2 3 | 2.0973 | 43.10 | 2 | 104.6 | 3.2 | 63.1 | 9.9 |
| 1 −1 6 | 2.0837 | 43.39 | 2 | 48.5 | 0.7 | 52.5 | 6.8 |
| 2 1 −5 | 2.0780 | 43.52 | 2 | 185.5 | 9.8 | 91.6 | 20.5 |
| 1 3 3 | 2.0736 | 43.61 | 2 | 94.1 | 2.5 | 49.2 | 5.9 |
| −2 3 3 | 2.0656 | 43.79 | 2 | 49.7 | 0.7 | 104.2 | 26.2 |
| 1 1 −7 | 2.0548 | 44.03 | 2 | 101.3 | 2.9 | 60.0 | 8.6 |
| 0 4 3 | 2.0362 | 44.46 | 2 | 134.8 | 5.0 | 102.7 | 24.8 |
| 2 2 −4 | 2.0356 | 44.47 | 2 | 64.9 | 1.1 | 68.3 | 11.0 |
| 1 4 0 | 2.0311 | 44.58 | 2 | 145.7 | 5.8 | 87.5 | 17.9 |
| 1 −2 6 | 2.0197 | 44.84 | 2 | 59.6 | 0.9 | 54.3 | 6.8 |
| 0 2 −7 | 2.0061 | 45.16 | 2 | 94.1 | 2.3 | 51.5 | 6.1 |
| −2 2 5 | 2.0004 | 45.30 | 2 | 99.7 | 2.6 | 84.4 | 16.2 |
| 2 1 3 | 1.9855 | 45.65 | 2 | 46.9 | 0.6 | 56.5 | 7.2 |
| 0 1 7 | 1.9825 | 45.73 | 2 | 46.8 | 0.6 | 64.1 | 9.2 |
| 2 −3 3 | 1.9511 | 46.51 | 2 | 231.2 | 13.2 | 106.9 | 24.9 |
| 1 2 −7 | 1.9461 | 46.63 | 2 | 191.2 | 8.9 | 70.7 | 10.8 |
| 2 0 4 | 1.9388 | 46.82 | 2 | 49.5 | 0.6 | 65.2 | 9.2 |
| 2 −2 4 | 1.9359 | 46.89 | 2 | 128.7 | 4.0 | 54.5 | 6.4 |
| 1 4 −4 | 1.9343 | 46.94 | 2 | 96.9 | 2.3 | 51.2 | 5.6 |
| 2 1 −6 | 1.9204 | 47.30 | 2 | 158.5 | 6.0 | 71.6 | 10.8 |
| 0 5 0 | 1.9039 | 47.73 | 2 | 162.9 | 6.2 | 47.9 | 4.8 |
| 2 −4 1 | 1.9007 | 47.82 | 2 | 151.9 | 5.3 | 78.8 | 12.9 |
| 1 −5 0 | 1.8976 | 47.90 | 2 | 168.2 | 6.5 | 68.7 | 9.8 |
| 1 −5 1 | 1.8958 | 47.95 | 2 | 84.5 | 1.6 | 53.5 | 5.9 |
| 0 4 4 | 1.8846 | 48.25 | 2 | 233.2 | 12.3 | 82.2 | 13.8 |
| −2 4 2 | 1.8820 | 48.32 | 2 | 72.3 | 1.2 | 64.3 | 8.4 |
| 2 3 −3 | 1.8690 | 48.68 | 2 | 181.8 | 7.3 | 24.7 | 1.2 |
| −1 5 1 | 1.8681 | 48.70 | 2 | 190.7 | 8.1 | 79.8 | 12.8 |
| 1 −5 2 | 1.8627 | 48.85 | 2 | 30.2 | 0.2 | 60.7 | 7.4 |
| 0 5 1 | 1.8574 | 49.00 | 2 | 95.1 | 2.0 | 60.3 | 7.3 |
| 2 −4 2 | 1.8450 | 49.35 | 2 | 188.3 | 7.6 | 54.0 | 5.7 |
| −2 2 6 | 1.8410 | 49.47 | 2 | 57.5 | 0.7 | 53.1 | 5.5 |
| 0 1 −8 | 1.8348 | 49.65 | 2 | 140.5 | 4.2 | 76.7 | 11.5 |
| 1 0 7 | 1.8142 | 50.25 | 2 | 112.1 | 2.6 | 65.5 | 8.2 |
| −1 5 2 | 1.8113 | 50.34 | 2 | 80.1 | 1.3 | 55.8 | 5.9 |
| 2 −1 5 | 1.8073 | 50.45 | 2 | 181.6 | 6.7 | 51.3 | 5.0 |
| 2 2 −6 | 1.8039 | 50.56 | 2 | 211.1 | 9.1 | 99.9 | 18.9 |
| 1 2 6 | 1.7726 | 51.51 | 2 | 166.3 | 5.4 | 56.5 | 5.9 |
| 2 0 5 | 1.7715 | 51.55 | 2 | 187.0 | 6.8 | 47.9 | 4.2 |
| 1 3 5 | 1.7428 | 52.46 | 2 | 223.2 | 9.3 | 87.9 | 13.7 |
| 2 3 −5 | 1.7415 | 52.50 | 2 | 112.0 | 2.3 | 56.4 | 5.6 |
| 3 0 0 | 1.7237 | 53.09 | 2 | 84.0 | 1.3 | 59.8 | 6.2 |
| 1 −3 7 | 1.7081 | 53.61 | 2 | 162.9 | 4.7 | 67.2 | 7.7 |
| 2 −3 5 | 1.6967 | 54.00 | 2 | 184.8 | 6.0 | 70.9 | 8.5 |
| −1 3 7 | 1.6933 | 54.12 | 2 | 183.6 | 5.9 | 40.5 | 2.8 |
| 3 1 −2 | 1.6828 | 54.49 | 2 | 211.4 | 7.7 | 73.0 | 8.9 |
| 2 2 4 | 1.6819 | 54.51 | 2 | 80.7 | 1.1 | 57.3 | 5.5 |
| 3 1 −1 | 1.6752 | 54.75 | 2 | 15.6 | 0.0 | 59.0 | 5.8 |
| 3 1 −3 | 1.6682 | 55.00 | 2 | 119.6 | 2.4 | 71.1 | 8.3 |
| 1 5 −4 | 1.6524 | 55.57 | 2 | 165.1 | 4.5 | 61.5 | 6.1 |
| 1 −5 5 | 1.6341 | 56.25 | 2 | 185.1 | 5.5 | 40.2 | 2.6 |
| 0 2 8 | 1.6334 | 56.27 | 2 | 185.8 | 5.5 | 31.9 | 1.6 |
| 0 1 −9 | 1.6327 | 56.30 | 2 | 91.3 | 1.3 | 73.1 | 8.5 |
| −2 1 8 | 1.6227 | 56.68 | 2 | 167.1 | 4.4 | 60.2 | 5.7 |
| 2 5 −3 | 1.4432 | 64.52 | 2 | 116.8 | 1.6 | 71.9 | 6.7 |
| −1 6 5 | 1.3614 | 68.92 | 2 | 102.3 | 1.1 | 85.8 | 8.7 |
| 1 3 8 | 1.3548 | 69.30 | 2 | 126.5 | 1.6 | 74.2 | 6.4 |
| 1 −4 9 | 1.3537 | 69.37 | 2 | 122.5 | 1.5 | 99.2 | 11.5 |

### Limits

As a test, six supercells were drawn from the harmonic phonons' own distribution of displacements, with zero-point motion. This is the rms force that the harmonic constants miss in them, as a share of the whole, at the first of 100, 300 and 600 K where it passes 40%. The test's supercell is smaller than the phonons', and has harmonic constants of its own. A large share need not shift an element's mean frequency much.

| T (K) | All atoms of F3 | F | Ti | Mn | Fe | Zr | Sn |
| --- | --- | --- | --- | --- | --- | --- | --- |
| 600 | 48% | 53% | 54% | 42% | 33% | 36% | 36% |

Texture, absorption, anomalous scattering and diffuse scattering are left out. Each ordering is periodic, so lines that come only from its order would be weaker, broader or absent in a disordered sample. The neutron pattern is the nuclei's alone, with no magnetic lines. In F3 48% of the rms force at 600 K isn't harmonic, so its values at that temperature and above are rough. No separate long-range electric term is added to the phonons, so the splitting of longitudinal from transverse optical modes is missing at Γ and rough near it. Fluorescence from Fe and Mn would raise the background at this wavelength (copper Kα₁).

## Local structure and the atoms' vibrations of polymorph F3

The phonons here are calculated in the learned interatomic potential that was used for the structure search.

Total scattering and X-ray absorption fine structure see distances between atoms, blurred by vibration. Neighbours tend to move together, so the blur is less than their separate motions would give. For two atoms joined by the unit vector d, the mean square relative displacement is σ² = d·U₁·d + d·U₂·d − 2⟨(d·u₁)(d·u₂)⟩, where U is an atom's own mean square displacement and the last term is summed over all the phonons with their phases.

Polymorph F3's values are those of ordering F3-4 (P1, 56 atoms) alone. It stands for 100% of the weight at 300 K, which is its own and that of any other orderings that weren't calculated and are assigned to it. It is periodic, so disorder among the sites isn't included.

### Polymorph F3

The phonons are the learned potential's, from a supercell of 3024 atoms and a mesh of 12×6×4 wave vectors. Distances are those of its static structure, with no thermal expansion.

#### Near contacts

Each row is a set of contacts that symmetry makes equal, in the first shell of its two elements. Two elements are listed if their shortest distance is within 1.25 times the larger of their nearest-neighbour distances. A shell ends at the widest gap in their distances that begins within 1.35 times the shortest. σ² is in Å². The last column is the share of the two atoms' separate motion at 300 K that their moving together removes.

| Pair | Length (Å) | In the primitive cell | σ² at 20 K | σ² at 100 K | σ² at 200 K | σ² at 300 K | σ² at 450 K | σ² at 600 K | Correlation |
| --- | --- | --- | --- | --- | --- | --- | --- | --- | --- |
| Ti–F | 1.732 | 1 | 0.0016 | 0.0016 | 0.0016 | 0.0017 | 0.0019 | 0.0022 | 96% |
| Ti–F | 1.736 | 1 | 0.0016 | 0.0016 | 0.0016 | 0.0017 | 0.0020 | 0.0023 | 95% |
| Ti–F | 1.738 | 1 | 0.0016 | 0.0016 | 0.0016 | 0.0017 | 0.0020 | 0.0023 | 93% |
| Ti–F | 1.742 | 1 | 0.0016 | 0.0016 | 0.0017 | 0.0018 | 0.0020 | 0.0023 | 92% |
| Ti–F | 1.745 | 1 | 0.0017 | 0.0017 | 0.0017 | 0.0018 | 0.0020 | 0.0024 | 93% |
| Ti–F | 1.747 | 1 | 0.0016 | 0.0017 | 0.0017 | 0.0018 | 0.0021 | 0.0024 | 95% |
| Ti–F | 1.933 | 1 | 0.0026 | 0.0027 | 0.0030 | 0.0035 | 0.0045 | 0.0057 | 81% |
| Ti–F | 2.020 | 1 | 0.0030 | 0.0032 | 0.0039 | 0.0049 | 0.0066 | 0.0084 | 75% |
| Ti–F | 2.050 | 1 | 0.0030 | 0.0031 | 0.0038 | 0.0047 | 0.0064 | 0.0082 | 75% |
| Ti–F | 2.068 | 1 | 0.0030 | 0.0033 | 0.0041 | 0.0052 | 0.0071 | 0.0090 | 76% |
| Ti–F | 2.069 | 1 | 0.0030 | 0.0032 | 0.0040 | 0.0051 | 0.0069 | 0.0089 | 77% |
| Mn–F | 1.693 | 1 | 0.0016 | 0.0016 | 0.0016 | 0.0017 | 0.0019 | 0.0022 | 92% |
| Mn–F | 1.704 | 1 | 0.0016 | 0.0016 | 0.0016 | 0.0017 | 0.0020 | 0.0023 | 93% |
| Mn–F | 1.714 | 1 | 0.0016 | 0.0017 | 0.0017 | 0.0018 | 0.0020 | 0.0024 | 92% |
| Mn–F | 1.743 | 1 | 0.0018 | 0.0018 | 0.0018 | 0.0020 | 0.0023 | 0.0027 | 87% |
| Mn–F | 1.810 | 1 | 0.0021 | 0.0021 | 0.0022 | 0.0025 | 0.0031 | 0.0038 | 81% |
| Mn–F | 1.811 | 1 | 0.0020 | 0.0021 | 0.0022 | 0.0024 | 0.0030 | 0.0037 | 82% |
| Mn–F | 1.888 | 1 | 0.0024 | 0.0025 | 0.0028 | 0.0034 | 0.0044 | 0.0055 | 76% |
| Mn–F | 1.897 | 1 | 0.0024 | 0.0024 | 0.0026 | 0.0031 | 0.0039 | 0.0049 | 79% |
| Mn–F | 1.903 | 1 | 0.0026 | 0.0027 | 0.0030 | 0.0036 | 0.0047 | 0.0059 | 76% |
| Mn–F | 1.923 | 1 | 0.0032 | 0.0039 | 0.0052 | 0.0068 | 0.0095 | 0.0123 | 64% |
| Mn–F | 1.956 | 1 | 0.0026 | 0.0027 | 0.0031 | 0.0038 | 0.0049 | 0.0062 | 81% |
| Mn–F | 1.960 | 1 | 0.0026 | 0.0027 | 0.0032 | 0.0040 | 0.0053 | 0.0067 | 82% |
| Mn–F | 1.963 | 1 | 0.0025 | 0.0027 | 0.0032 | 0.0039 | 0.0052 | 0.0066 | 79% |
| Mn–F | 1.986 | 1 | 0.0036 | 0.0045 | 0.0062 | 0.0084 | 0.0118 | 0.0154 | 56% |
| Mn–F | 2.012 | 1 | 0.0035 | 0.0042 | 0.0057 | 0.0075 | 0.0106 | 0.0137 | 56% |
| Mn–F | 2.071 | 1 | 0.0034 | 0.0041 | 0.0057 | 0.0076 | 0.0106 | 0.0138 | 58% |
| Mn–F | 2.082 | 1 | 0.0034 | 0.0036 | 0.0045 | 0.0058 | 0.0080 | 0.0103 | 65% |
| Mn–F | 2.134 | 1 | 0.0041 | 0.0046 | 0.0064 | 0.0086 | 0.0121 | 0.0158 | 45% |
| Fe–F | 1.839 | 1 | 0.0022 | 0.0022 | 0.0023 | 0.0026 | 0.0033 | 0.0040 | 84% |
| Fe–F | 1.884 | 1 | 0.0024 | 0.0025 | 0.0027 | 0.0032 | 0.0041 | 0.0051 | 77% |
| Fe–F | 1.888 | 1 | 0.0024 | 0.0024 | 0.0027 | 0.0031 | 0.0039 | 0.0049 | 80% |
| Fe–F | 1.916 | 1 | 0.0026 | 0.0026 | 0.0029 | 0.0035 | 0.0045 | 0.0057 | 74% |
| Fe–F | 1.924 | 1 | 0.0027 | 0.0027 | 0.0031 | 0.0037 | 0.0048 | 0.0061 | 79% |
| Fe–F | 1.936 | 1 | 0.0025 | 0.0026 | 0.0030 | 0.0036 | 0.0047 | 0.0059 | 77% |
| Fe–F | 1.936 | 1 | 0.0029 | 0.0029 | 0.0033 | 0.0041 | 0.0054 | 0.0068 | 67% |
| Fe–F | 1.948 | 1 | 0.0030 | 0.0031 | 0.0036 | 0.0045 | 0.0060 | 0.0076 | 64% |
| Fe–F | 1.981 | 1 | 0.0031 | 0.0032 | 0.0037 | 0.0046 | 0.0062 | 0.0079 | 75% |
| Fe–F | 2.002 | 1 | 0.0030 | 0.0032 | 0.0041 | 0.0052 | 0.0071 | 0.0091 | 67% |
| Fe–F | 2.029 | 1 | 0.0031 | 0.0034 | 0.0043 | 0.0055 | 0.0076 | 0.0098 | 65% |
| Fe–F | 2.031 | 1 | 0.0033 | 0.0036 | 0.0045 | 0.0058 | 0.0079 | 0.0102 | 69% |
| Zr–F | 1.882 | 1 | 0.0017 | 0.0017 | 0.0017 | 0.0019 | 0.0022 | 0.0026 | 88% |
| Zr–F | 2.037 | 1 | 0.0025 | 0.0026 | 0.0029 | 0.0035 | 0.0047 | 0.0059 | 74% |
| Zr–F | 2.041 | 1 | 0.0023 | 0.0023 | 0.0026 | 0.0031 | 0.0040 | 0.0051 | 76% |
| Zr–F | 2.064 | 1 | 0.0027 | 0.0030 | 0.0036 | 0.0046 | 0.0062 | 0.0079 | 71% |
| Zr–F | 2.076 | 1 | 0.0024 | 0.0025 | 0.0028 | 0.0033 | 0.0044 | 0.0055 | 76% |
| Zr–F | 2.086 | 1 | 0.0025 | 0.0026 | 0.0030 | 0.0036 | 0.0047 | 0.0060 | 70% |
| Zr–F | 2.091 | 1 | 0.0024 | 0.0025 | 0.0030 | 0.0037 | 0.0050 | 0.0063 | 74% |
| Zr–F | 2.092 | 1 | 0.0027 | 0.0028 | 0.0035 | 0.0043 | 0.0059 | 0.0075 | 58% |
| Zr–F | 2.100 | 1 | 0.0030 | 0.0034 | 0.0043 | 0.0056 | 0.0078 | 0.0100 | 65% |
| Zr–F | 2.117 | 1 | 0.0028 | 0.0030 | 0.0037 | 0.0046 | 0.0063 | 0.0081 | 56% |
| Zr–F | 2.152 | 1 | 0.0028 | 0.0029 | 0.0036 | 0.0045 | 0.0062 | 0.0079 | 63% |
| Zr–F | 2.158 | 1 | 0.0030 | 0.0032 | 0.0040 | 0.0052 | 0.0071 | 0.0091 | 55% |
| Zr–F | 2.166 | 1 | 0.0026 | 0.0029 | 0.0035 | 0.0044 | 0.0060 | 0.0077 | 62% |
| Zr–F | 2.190 | 1 | 0.0031 | 0.0034 | 0.0043 | 0.0055 | 0.0077 | 0.0099 | 60% |
| Zr–F | 2.229 | 1 | 0.0031 | 0.0035 | 0.0046 | 0.0061 | 0.0085 | 0.0110 | 58% |
| Zr–F | 2.360 | 1 | 0.0040 | 0.0049 | 0.0073 | 0.0100 | 0.0143 | 0.0188 | 38% |
| Sn–F | 1.874 | 1 | 0.0015 | 0.0015 | 0.0016 | 0.0017 | 0.0020 | 0.0023 | 91% |
| Sn–F | 1.878 | 1 | 0.0016 | 0.0016 | 0.0016 | 0.0017 | 0.0020 | 0.0024 | 91% |
| Sn–F | 1.922 | 1 | 0.0018 | 0.0018 | 0.0019 | 0.0021 | 0.0026 | 0.0032 | 86% |
| Sn–F | 1.941 | 1 | 0.0018 | 0.0018 | 0.0019 | 0.0022 | 0.0027 | 0.0033 | 86% |
| Sn–F | 1.942 | 1 | 0.0019 | 0.0019 | 0.0021 | 0.0024 | 0.0031 | 0.0038 | 88% |
| Sn–F | 1.953 | 1 | 0.0018 | 0.0019 | 0.0020 | 0.0023 | 0.0029 | 0.0036 | 88% |
| Sn–F | 1.960 | 1 | 0.0019 | 0.0019 | 0.0021 | 0.0023 | 0.0029 | 0.0036 | 86% |
| Sn–F | 1.962 | 1 | 0.0019 | 0.0019 | 0.0021 | 0.0024 | 0.0030 | 0.0037 | 85% |
| Sn–F | 1.967 | 1 | 0.0020 | 0.0020 | 0.0022 | 0.0025 | 0.0032 | 0.0039 | 80% |
| Sn–F | 1.969 | 1 | 0.0019 | 0.0020 | 0.0021 | 0.0024 | 0.0031 | 0.0038 | 85% |
| Sn–F | 1.971 | 1 | 0.0019 | 0.0019 | 0.0021 | 0.0024 | 0.0031 | 0.0038 | 85% |
| Sn–F | 1.975 | 1 | 0.0020 | 0.0020 | 0.0022 | 0.0025 | 0.0032 | 0.0040 | 85% |
| Sn–F | 1.975 | 1 | 0.0020 | 0.0020 | 0.0022 | 0.0026 | 0.0032 | 0.0040 | 79% |
| Sn–F | 1.980 | 1 | 0.0021 | 0.0021 | 0.0023 | 0.0026 | 0.0034 | 0.0042 | 84% |
| Sn–F | 1.988 | 1 | 0.0021 | 0.0021 | 0.0023 | 0.0027 | 0.0034 | 0.0043 | 82% |
| Sn–F | 1.988 | 1 | 0.0020 | 0.0020 | 0.0022 | 0.0026 | 0.0033 | 0.0042 | 83% |
| Sn–F | 2.009 | 1 | 0.0024 | 0.0025 | 0.0029 | 0.0036 | 0.0048 | 0.0060 | 80% |
| Sn–F | 2.013 | 1 | 0.0022 | 0.0023 | 0.0025 | 0.0030 | 0.0039 | 0.0049 | 83% |

Where a shell is narrow, a measurement sees its thermal σ² and the static variance of its lengths added together. By kind, and split at any gap of over 0.2 Å, these are:

| Pair | Contacts in the primitive cell | Mean length (Å) | Static variance (Å²) | Thermal σ² at 20 K (Å²) | At 300 K | Range of lengths (Å) | Range of σ² at 300 K |
| --- | --- | --- | --- | --- | --- | --- | --- |
| Ti–F | 11 | 1.871 | 0.0217 | 0.0022 | 0.0031 | 1.732 to 2.069 | 0.0017 to 0.0052 |
| Mn–F | 18 | 1.903 | 0.0169 | 0.0026 | 0.0044 | 1.693 to 2.134 | 0.0017 to 0.0086 |
| Fe–F | 12 | 1.943 | 0.0032 | 0.0028 | 0.0041 | 1.839 to 2.031 | 0.0026 to 0.0058 |
| Zr–F | 16 | 2.115 | 0.0098 | 0.0027 | 0.0046 | 1.882 to 2.360 | 0.0019 to 0.0100 |
| Sn–F | 18 | 1.959 | 0.0013 | 0.0019 | 0.0025 | 1.874 to 2.013 | 0.0017 to 0.0036 |

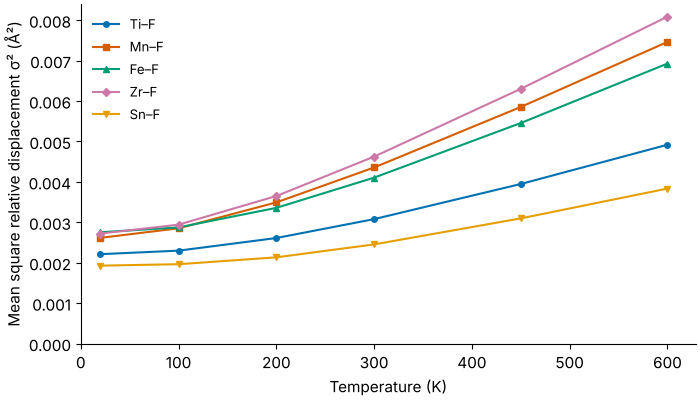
The mean σ² of each kind of near contact in F3. A stiff bond has a small value that rises slowly.

#### Pair distribution

Every pair within 13.5 Å adds a Gaussian of variance σ² at its distance. With ρᵢⱼ(r) the pairs of two elements per Å and per atom, each counted from both of its atoms, ρ the atoms per Å³ and w an element's weight, G(r) = Σ wᵢ·wⱼ·ρᵢⱼ(r)/(⟨w⟩²·r) − 4πr·ρ. Here ρ = 1/13.213. For X-rays w is taken as the atomic number, and for neutrons it is the natural element's scattering length in pymatgen's table. That length is negative for Mn and Ti, whose pairs with the other elements give negative peaks. At 300 K, in 1/Å²:

| r (Å) | X-rays | neutrons |
| --- | --- | --- |
| 1.20 | −1.14 | −1.14 |
| 1.30 | −1.24 | −1.24 |
| 1.40 | −1.33 | −1.33 |
| 1.50 | −1.43 | −1.43 |
| 1.60 | −1.48 | −1.55 |
| 1.70 | −0.04 | −2.80 |
| 1.80 | −0.07 | −1.78 |
| 1.90 | 3.73 | 1.56 |
| 2.00 | 4.86 | 1.98 |
| 2.10 | 1.18 | −0.15 |
| 2.20 | −0.83 | −1.19 |
| 2.30 | −1.72 | −1.49 |
| 2.40 | −1.61 | −0.42 |
| 2.50 | −1.02 | 1.80 |
| 2.60 | −0.44 | 3.89 |
| 2.70 | −0.44 | 4.07 |
| 2.80 | −0.95 | 2.58 |
| 2.90 | −1.50 | 0.92 |
| 3.00 | −1.85 | −0.29 |
| 3.10 | −2.01 | −0.95 |
| 3.20 | −2.08 | −1.25 |
| 3.30 | −2.12 | −1.50 |
| 3.40 | −1.99 | −1.70 |
| 3.50 | −1.57 | −1.71 |
| 3.60 | −0.95 | −1.26 |
| 3.70 | 0.42 | −0.77 |
| 3.80 | 2.81 | −0.14 |
| 3.90 | 4.89 | 0.42 |
| 4.00 | 4.02 | 0.65 |
| 4.10 | 2.03 | 0.37 |
| 4.20 | 1.40 | 0.35 |
| 4.30 | 0.83 | 0.29 |
| 4.40 | 0.54 | 0.24 |
| 4.50 | 0.19 | 0.14 |
| 4.60 | −0.08 | 0.05 |
| 4.70 | −0.36 | 0.00 |
| 4.80 | −0.96 | −0.05 |
| 4.90 | −1.44 | −0.05 |
| 5.00 | −1.46 | 0.02 |
| 5.10 | −0.80 | 0.28 |
| 5.20 | 0.61 | 0.91 |
| 5.30 | 1.81 | 1.51 |
| 5.40 | 1.21 | 1.19 |
| 5.50 | 0.15 | 0.53 |
| 5.60 | 0.11 | 0.04 |
| 5.70 | 0.45 | −0.31 |
| 5.80 | 0.21 | −0.33 |
| 5.90 | −0.14 | −0.20 |
| 6.00 | −0.49 | −0.30 |
| 6.10 | −0.84 | −0.43 |
| 6.20 | −1.20 | −0.50 |
| 6.30 | −1.34 | −0.60 |
| 6.40 | −1.15 | −0.76 |
| 6.50 | −0.87 | −0.86 |
| 6.60 | −0.60 | −0.66 |
| 6.70 | −0.12 | −0.27 |
| 6.80 | 0.47 | 0.16 |
| 6.90 | 0.54 | 0.31 |
| 7.00 | 0.29 | 0.10 |
| 7.10 | 0.20 | −0.09 |
| 7.20 | 0.25 | −0.03 |
| 7.30 | 0.04 | 0.08 |
| 7.40 | −0.10 | 0.08 |
| 7.50 | 0.24 | −0.02 |
| 7.60 | 0.41 | 0.00 |
| 7.70 | −0.02 | 0.17 |
| 7.80 | −0.44 | 0.36 |
| 7.90 | −0.25 | 0.62 |
| 8.00 | 0.13 | 0.72 |

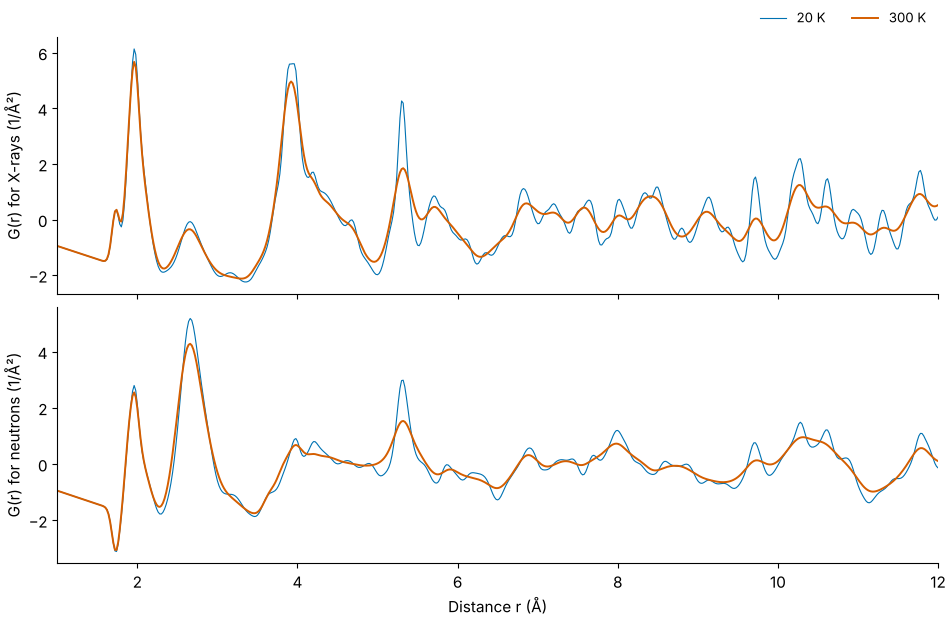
The reduced pair distribution function of F3 at 20 and 300 K, weighted for X-rays and for neutrons. The peaks' widths come from harmonic vibration alone, with no instrument's blur.

#### Kinetic energies and isotopes

An atom's kinetic energy K is half of its share of every mode's energy, and its mean force constant is its mass times its mean square angular frequency. K exceeds the classical 3kT/2 by an amount that, when hot, goes as the force constant over the mass, so among one element's sites the stiffest draws the heavy isotopes most. Modes too soft to count elsewhere are given their classical energy here. For a nominal isotope one unit heavier than the element's mean mass m, whether or not it has one, ln β = (K/kT − 3/2)/(m + 1), to first order in the mass. For the first site below at 300 K that is (47.714/25.852 − 1.5)/(19.00 + 1) = 17.28×10⁻³. Between two phases at equilibrium the difference of their 1000 ln β is the vibrational part of the fractionation, per thousand. In the heaviest elements the nucleus's size matters more.

| Element | Atoms | Nearest neighbour (Å) | K at 20 K (meV) | K at 300 K | K at 600 K | Force constant (N/m) | 1000 ln β at 300 K | At 600 K |
| --- | --- | --- | --- | --- | --- | --- | --- | --- |
| F | 1 | 1.969 | 29.074 | 47.714 | 82.337 | 148 | 17.28 | 4.62 |
| F | 1 | 1.884 | 30.969 | 48.150 | 82.524 | 153 | 18.13 | 4.80 |
| F | 1 | 1.738 | 28.325 | 49.247 | 83.431 | 185 | 20.25 | 5.68 |
| F | 1 | 1.980 | 30.636 | 47.779 | 82.317 | 146 | 17.41 | 4.60 |
| F | 1 | 1.962 | 29.993 | 48.266 | 82.643 | 157 | 18.35 | 4.92 |
| F | 1 | 1.888 | 29.369 | 47.737 | 82.350 | 148 | 17.33 | 4.64 |
| F | 1 | 1.811 | 30.329 | 48.316 | 82.679 | 159 | 18.45 | 4.95 |
| F | 1 | 1.956 | 30.743 | 48.451 | 82.728 | 160 | 18.71 | 5.00 |
| F | 1 | 1.948 | 27.477 | 45.992 | 81.332 | 116 | 13.95 | 3.65 |
| F | 1 | 1.975 | 29.382 | 47.677 | 82.308 | 147 | 17.21 | 4.60 |
| F | 1 | 1.742 | 29.052 | 49.258 | 83.413 | 185 | 20.27 | 5.66 |
| F | 1 | 1.988 | 28.027 | 47.010 | 81.938 | 135 | 15.92 | 4.24 |
| F | 1 | 1.922 | 32.355 | 49.163 | 83.133 | 173 | 20.09 | 5.39 |
| F | 1 | 1.923 | 26.589 | 45.894 | 81.304 | 115 | 13.76 | 3.62 |
| F | 1 | 1.745 | 28.476 | 49.022 | 83.277 | 180 | 19.81 | 5.53 |
| F | 1 | 1.960 | 28.813 | 47.732 | 82.362 | 149 | 17.32 | 4.65 |
| F | 1 | 1.941 | 29.972 | 48.601 | 82.877 | 165 | 19.00 | 5.15 |
| F | 1 | 2.037 | 27.801 | 46.533 | 81.639 | 125 | 15.00 | 3.95 |
| F | 1 | 1.953 | 30.143 | 48.605 | 82.863 | 165 | 19.01 | 5.13 |
| F | 1 | 2.012 | 27.146 | 46.169 | 81.443 | 119 | 14.30 | 3.76 |
| F | 1 | 1.936 | 28.979 | 47.859 | 82.437 | 151 | 17.56 | 4.72 |
| F | 1 | 1.916 | 29.776 | 47.387 | 82.107 | 140 | 16.65 | 4.40 |
| F | 1 | 1.736 | 29.193 | 49.591 | 83.645 | 193 | 20.92 | 5.89 |
| F | 1 | 2.092 | 30.990 | 48.048 | 82.463 | 151 | 17.93 | 4.75 |
| F | 1 | 1.874 | 27.684 | 48.515 | 82.921 | 168 | 18.83 | 5.19 |
| F | 1 | 1.839 | 28.054 | 47.046 | 81.958 | 136 | 15.99 | 4.26 |
| F | 1 | 1.747 | 29.504 | 49.353 | 83.458 | 186 | 20.45 | 5.71 |
| F | 1 | 1.882 | 29.617 | 48.754 | 83.001 | 170 | 19.30 | 5.27 |
| F | 1 | 1.981 | 29.495 | 47.205 | 81.996 | 136 | 16.30 | 4.29 |
| F | 1 | 1.888 | 29.739 | 47.701 | 82.300 | 146 | 17.26 | 4.59 |
| F | 1 | 1.942 | 29.327 | 47.906 | 82.455 | 152 | 17.66 | 4.74 |
| F | 1 | 1.704 | 30.152 | 49.668 | 83.605 | 190 | 21.06 | 5.85 |
| F | 1 | 1.878 | 29.589 | 48.939 | 83.122 | 174 | 19.65 | 5.38 |
| F | 1 | 1.714 | 29.617 | 49.294 | 83.372 | 182 | 20.34 | 5.62 |
| F | 1 | 1.897 | 29.551 | 47.422 | 82.139 | 141 | 16.72 | 4.43 |
| F | 1 | 1.971 | 33.379 | 49.921 | 83.559 | 186 | 21.55 | 5.81 |
| F | 1 | 1.986 | 28.268 | 46.784 | 81.781 | 130 | 15.49 | 4.09 |
| F | 1 | 1.732 | 28.327 | 49.339 | 83.526 | 189 | 20.43 | 5.77 |
| F | 1 | 1.743 | 30.630 | 48.946 | 83.103 | 173 | 19.67 | 5.36 |
| F | 1 | 1.967 | 31.358 | 48.492 | 82.740 | 160 | 18.79 | 5.01 |
| F | 1 | 1.924 | 29.990 | 47.743 | 82.304 | 146 | 17.34 | 4.59 |
| F | 1 | 1.936 | 27.034 | 45.917 | 81.299 | 115 | 13.81 | 3.62 |
| F | 1 | 1.693 | 31.291 | 50.278 | 83.978 | 202 | 22.24 | 6.21 |
| F | 1 | 1.810 | 30.913 | 48.385 | 82.698 | 159 | 18.58 | 4.97 |
| Ti | 1 | 1.732 | 34.099 | 52.804 | 85.523 | 637 | 11.10 | 3.15 |
| Ti | 1 | 1.738 | 34.744 | 52.358 | 85.164 | 604 | 10.75 | 3.01 |
| Mn | 1 | 1.693 | 34.732 | 51.913 | 84.856 | 663 | 9.08 | 2.52 |
| Mn | 1 | 1.810 | 28.797 | 47.229 | 82.051 | 401 | 5.84 | 1.55 |
| Mn | 1 | 1.743 | 28.241 | 47.400 | 82.190 | 415 | 5.96 | 1.60 |
| Fe | 1 | 1.839 | 26.228 | 45.919 | 81.317 | 339 | 4.86 | 1.28 |
| Fe | 1 | 1.884 | 25.867 | 45.464 | 81.053 | 315 | 4.55 | 1.19 |
| Zr | 1 | 2.037 | 23.365 | 44.393 | 80.477 | 429 | 2.35 | 0.61 |
| Zr | 1 | 1.882 | 23.275 | 44.692 | 80.677 | 461 | 2.48 | 0.65 |
| Sn | 1 | 1.922 | 21.326 | 44.314 | 80.498 | 567 | 1.79 | 0.48 |
| Sn | 1 | 1.874 | 20.924 | 44.485 | 80.613 | 591 | 1.84 | 0.49 |
| Sn | 1 | 1.878 | 21.584 | 44.560 | 80.646 | 597 | 1.87 | 0.50 |

### Limits

As a test, six supercells were drawn from the harmonic phonons' own distribution of displacements, with zero-point motion. This is the rms force that the harmonic constants miss in them, as a share of the whole, at the first of 100, 300 and 600 K where it passes 40%. The test's supercell is smaller than the phonons', and has harmonic constants of its own. A large share need not shift an element's mean frequency much.

| T (K) | All atoms of F3 | F | Ti | Mn | Fe | Zr | Sn |
| --- | --- | --- | --- | --- | --- | --- | --- |
| 600 | 48% | 53% | 54% | 42% | 33% | 36% | 36% |

The motion is harmonic, so the peaks are symmetric. These values have no error bar of their own. The potential has no spins, so magnetic order, its heat capacity and its coupling to the lattice are left out. In F3 48% of the rms force at 600 K isn't harmonic, so its values at that temperature and above are rough. No separate long-range electric term is added to the phonons, so the splitting of longitudinal from transverse optical modes is missing at Γ and rough near it.

## Optical properties of Zr2Ti2Mn3Fe2Sn3F44 in polymorph F3

Values are for ordering F3-4 (P1) alone. It stands for 100% of this polymorph's weight at 300 K, which includes any orderings that have no DFT of their own.

#### Set-up

The cell has 56 atoms, and these vectors in Å, which fix the axes x, y and z and all fractional coordinates: a₁ = (5.2812, -0.0220, -0.0425); a₂ = (-1.5457, 9.5663, -0.0062); a₃ = (-2.2157, -1.8429, 14.5046). The ground state is that of r²SCAN+rVV10 in VASP, at 600 eV on a 4×2×2 mesh, with 475 valence electrons. A Hubbard U − J of 4 eV on the d shell of Mn and 4 eV on the d shell of Fe is added, as calculated in VASP for this composition, chosen within the range tried to match half of HSE06's gap, and the structure is kept as it was relaxed, without a U and with the relaxation's own spins. The spins are parallel, as in the relaxation, which need not be the lowest order.

```
       N       E                     dE             d eps       ncg     rms          rms(c)
DAV:   1     0.145692476971E+05    0.14569E+05   -0.19099E+05 27560   0.662E+03
DAV:   2     0.544381328222E+04   -0.91254E+04   -0.80105E+04 17880   0.182E+03
DAV:   3     0.967967147608E+03   -0.44758E+04   -0.41557E+04 23656   0.886E+02
DAV:   4    -0.343882106964E+03   -0.13118E+04   -0.11838E+04 28180   0.605E+02
DAV:   5    -0.651891443550E+03   -0.30801E+03   -0.29159E+03 28132   0.449E+02
DAV:   6    -0.739481875539E+03   -0.87590E+02   -0.84191E+02 28800   0.240E+02    0.702E+01
DAV:   7    -0.525485267384E+03    0.21400E+03   -0.41158E+02 28160   0.186E+02    0.478E+01
DAV:   8    -0.516801041783E+03    0.86842E+01   -0.12564E+02 28720   0.114E+02    0.386E+01
DAV:   9    -0.514124359144E+03    0.26767E+01   -0.51683E+01 28752   0.827E+01    0.268E+01
DAV:  10    -0.515965449760E+03   -0.18411E+01   -0.24668E+01 28700   0.551E+01    0.201E+01
DAV:  11    -0.517015857083E+03   -0.10504E+01   -0.12321E+01 28792   0.350E+01    0.129E+01
DAV:  12    -0.517593679175E+03   -0.57782E+00   -0.47606E+00 27280   0.251E+01    0.488E+00
DAV:  13    -0.517678590756E+03   -0.84912E-01   -0.17423E+00 28608   0.141E+01    0.347E+00
DAV:  14    -0.517714224078E+03   -0.35633E-01   -0.47073E-01 28532   0.691E+00    0.228E+00
DAV:  15    -0.517691557732E+03    0.22666E-01   -0.17975E-01 27624   0.593E+00    0.139E+00
DAV:  16    -0.517696177412E+03   -0.46197E-02   -0.95432E-02 28640   0.284E+00    0.955E-01
DAV:  17    -0.517698042982E+03   -0.18656E-02   -0.23265E-02 28784   0.140E+00    0.672E-01
DAV:  18    -0.517696570158E+03    0.14728E-02   -0.12833E-02 26912   0.164E+00    0.235E-01
DAV:  19    -0.517697131005E+03   -0.56085E-03   -0.70264E-03 28448   0.767E-01    0.133E-01
DAV:  20    -0.517697189545E+03   -0.58540E-04   -0.18499E-03 28144   0.434E-01    0.122E-01
DAV:  21    -0.517697096861E+03    0.92684E-04   -0.64413E-04 24296   0.294E-01    0.470E-02
DAV:  22    -0.517697054677E+03    0.42184E-04   -0.37094E-04 25592   0.220E-01    0.403E-02
DAV:  23    -0.517696991466E+03    0.63211E-04   -0.81900E-05 15600   0.172E-01    0.263E-02
DAV:  24    -0.517696979511E+03    0.11955E-04   -0.94899E-05 16448   0.105E-01
   1 F= -.51769698E+03 E0= -.51769698E+03  d E =-.573576E-79  mag=    21.0001
```

Its density was then held while many empty bands were found on other meshes. ε₂ is the sum of the squared dipoles of all the vertical transitions at each energy, broadened by Gaussians of 0.1 eV, since tetrahedra need too much memory in so large a cell. This treats electrons and holes as independent, so it has no excitons, no local fields and no transitions that need a phonon. These are the optical run's main settings.

```
ENCUT = 600
NBANDS = 458
ISMEAR = 0
SIGMA = 0.1
ISPIN = 2
LDAU = True
LDAUL = -1 -1 2 2 -1 -1
LDAUU = 0 0 4 4 0 0
METAGGA = R2SCAN
LUSE_VDW = True
BPARAM = 11.95
CPARAM = 0.0093
ICHARG = 11
LOPTICS = True
OMEGAMAX = 120
NEDOS = 12001
CSHIFT = 1e-06
```

#### Convergence

On the 2×1×1 mesh VASP's real part begins with the static tensor:

```
  frequency dependent      REAL DIELECTRIC FUNCTION (independent particle, no local field effects) density-density
     E(ev)        X           Y           Z
    0.000000    2.446261    2.412701    2.427142
```

On the 3×2×1 mesh VASP's real part begins with the static tensor:

```
  frequency dependent      REAL DIELECTRIC FUNCTION (independent particle, no local field effects) density-density
     E(ev)        X           Y           Z
    0.000000    2.434110    2.409664    2.427522
```

| Mesh | Distinct points | Bands | Complete to (eV) | Least direct gap (eV) | ε₁(0) along x | Along y | Along z | Mean |
| --- | --- | --- | --- | --- | --- | --- | --- | --- |
| 2×1×1 | 2 | 464 | 28.96 | 2.846 | 2.446 | 2.413 | 2.427 | 2.429 |
| 3×2×1 | 4 | 464 | 28.82 | 2.846 | 2.434 | 2.410 | 2.427 | 2.424 |

A run is complete up to its top band's lowest level, measured from the valence top. VASP rounds the number of bands up to suit its processors, so two meshes can have unlike numbers. The finer mesh is the one used from here on. As a check, the static limit was also summed directly from the dipoles at the mesh's points, as ε = 1 + (8π e²/V) Σ w r²/ΔE, where r² is the squared dipole as a mean over x, y and z, with e² = 14.400 eV Å, V = 731.22 Å³ and w each point's weight with its spins. That gives 2.424, against 2.424 from VASP. Up to 26 eV, where both runs are complete, this sum is 2.318 on the coarser mesh and 2.312 on the finer. The table shows how this sum and the oscillator strengths build up with the transitions' energy.

| Up to (eV) | ε₁(0) so far | Electrons' worth of strength |
| --- | --- | --- |
| 3 | 1.000 | 0.00 |
| 4 | 1.006 | 0.04 |
| 5 | 1.039 | 0.42 |
| 6 | 1.141 | 2.09 |
| 7 | 1.305 | 5.77 |
| 8 | 1.459 | 10.35 |
| 9 | 1.594 | 15.47 |
| 10 | 1.708 | 20.91 |
| 12 | 1.860 | 30.62 |
| 14 | 1.955 | 38.99 |
| 16 | 2.023 | 47.07 |
| 18 | 2.088 | 57.06 |
| 20 | 2.153 | 69.51 |
| 22 | 2.214 | 83.94 |
| 24 | 2.269 | 99.32 |
| 26 | 2.312 | 113.56 |
| 28 | 2.346 | 126.61 |
| 30 | 2.370 | 137.14 |
| all | 2.424 | 181.69 |

A complete set of bands would give about the cell's 475 electrons, so 293 are missing, all in transitions above 28.82 eV. One electron's strength at the energy ΔE adds (4π e² ħ²/mV)/ΔE² = 1.89 eV²/ΔE² to the static permittivity. So the permittivity here is too low, by at most 293 × 1.89/28.82² = 0.67, and by less as far as those transitions lie higher.

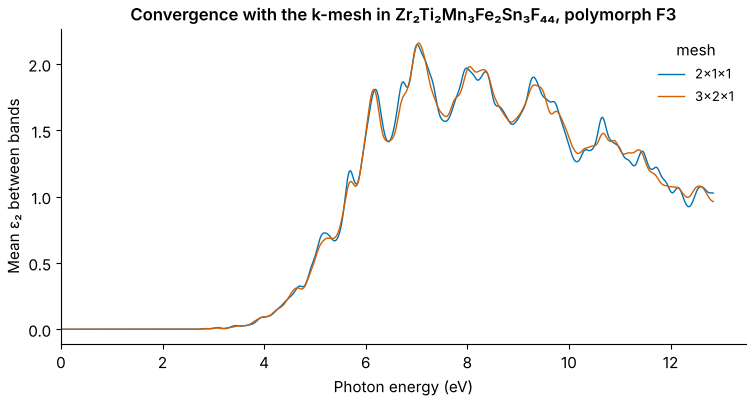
The mean ε₂ of transitions between bands on each k-mesh, as calculated, with no shift and no further smoothing.

#### The gap

The band edges were sought on the finer mesh and in a further run at the held density, at Γ and at the points where the band edges lay without a U. These are VASP's levels in eV round the gap, where the edges and the least direct gap lie.

```
 spin component 1
 k-point     1 :       0.0000    0.0000    0.0000
  band No.  band energies     occupation
    247      -0.8771      1.00000
    248      -0.5946      1.00000
    249       2.2517      0.00000
    250       2.7873      0.00000
```

So r²SCAN+rVV10+U has the valence top at Γ, spin 1 and the conduction bottom at Γ, spin 1, and its gap is 2.2517 − (-0.5946) = 2.846 eV. The least direct gap is 2.846 eV, at Γ, spin 1.

A semilocal functional tends to make gaps too narrow, so the levels were calculated again in the hybrid HSE06, with no U. A gap needs fewer k-points than a spectrum does. It was run at 500 eV on a 3×2×1 mesh, with the points where the band edges lay without a U added at no weight where the mesh lacks them. r²SCAN+U was run first with the same settings and no rVV10, to give the starting orbitals and a gap to compare with.

```
 spin component 1
 k-point     1 :       0.0000    0.0000    0.0000
  band No.  band energies     occupation
    247      -0.8730      1.00000
    248      -0.5973      1.00000
    249       2.2531      0.00000
    250       2.7808      0.00000
 k-point     2 :       0.3333    0.0000    0.0000
  band No.  band energies     occupation
    247      -0.9587      1.00000
    248      -0.7293      1.00000
    249       2.3192      0.00000
    250       2.7384      0.00000
 k-point     3 :       0.0000    0.5000    0.0000
  band No.  band energies     occupation
    247      -0.8757      1.00000
    248      -0.5995      1.00000
    249       2.2547      0.00000
    250       2.7903      0.00000
 k-point     4 :       0.3333    0.5000    0.0000
  band No.  band energies     occupation
    247      -0.9634      1.00000
    248      -0.7311      1.00000
    249       2.3173      0.00000
    250       2.7376      0.00000
 k-point     5 :       0.0000    0.0000    0.5000
  band No.  band energies     occupation
    247      -0.8727      1.00000
    248      -0.5973      1.00000
    249       2.2531      0.00000
    250       2.7809      0.00000
 k-point     6 :       0.4000    0.0000    0.0000
  band No.  band energies     occupation
    247      -0.9796      1.00000
    248      -0.7403      1.00000
    249       2.3305      0.00000
    250       2.7113      0.00000
 spin component 2
 k-point     1 :       0.0000    0.0000    0.0000
  band No.  band energies     occupation
    226      -1.1834      1.00000
    227      -1.1543      1.00000
    228       2.9819      0.00000
    229       3.0124      0.00000
 k-point     2 :       0.3333    0.0000    0.0000
  band No.  band energies     occupation
    226      -1.2384      1.00000
    227      -1.1441      1.00000
    228       2.9784      0.00000
    229       3.0308      0.00000
 k-point     3 :       0.0000    0.5000    0.0000
  band No.  band energies     occupation
    226      -1.1829      1.00000
    227      -1.1550      1.00000
    228       2.9823      0.00000
    229       3.0164      0.00000
 k-point     4 :       0.3333    0.5000    0.0000
  band No.  band energies     occupation
    226      -1.2327      1.00000
    227      -1.1395      1.00000
    228       2.9790      0.00000
    229       3.0294      0.00000
 k-point     5 :       0.0000    0.0000    0.5000
  band No.  band energies     occupation
    226      -1.1834      1.00000
    227      -1.1545      1.00000
    228       2.9820      0.00000
    229       3.0182      0.00000
 k-point     6 :       0.4000    0.0000    0.0000
  band No.  band energies     occupation
    226      -1.2406      1.00000
    227      -1.1439      1.00000
    228       2.9781      0.00000
    229       3.0345      0.00000
```

Its gap is 2.2531 − (-0.5973) = 2.850 eV, and its least direct gap among these few points 2.850 eV. The hybrid then took these settings and cycles.

```
ENCUT = 500
NBANDS = 272
ISPIN = 2
GGA = PE
LHFCALC = True
HFSCREEN = 0.20787
PRECFOCK = Fast
```

```
       N       E                     dE             d eps       ncg     rms          rms(c)
DAV:   1    -0.433921517784E+03   -0.43392E+03   -0.72536E+00 12032   0.339E+01    0.252E+00
DAV:   2    -0.433993587938E+03   -0.72070E-01   -0.11131E+00 13040   0.768E+00    0.186E+00
DAV:   3    -0.433998192555E+03   -0.46046E-02   -0.22137E-01 13056   0.380E+00    0.140E+00
DAV:   4    -0.434005514980E+03   -0.73224E-02   -0.58318E-02 12800   0.193E+00    0.107E+00
DAV:   5    -0.434006486872E+03   -0.97189E-03   -0.18979E-02 11136   0.109E+00    0.808E-01
DAV:   6    -0.434007548288E+03   -0.10614E-02   -0.60940E-03  6656   0.686E-01    0.614E-01
DAV:   7    -0.434009024620E+03   -0.14763E-02   -0.41237E-03  5744   0.507E-01    0.484E-01
DAV:   8    -0.434009853727E+03   -0.82911E-03   -0.22552E-03  5280   0.462E-01    0.379E-01
DAV:   9    -0.434010440098E+03   -0.58637E-03   -0.17531E-03  5024   0.416E-01    0.297E-01
DAV:  10    -0.434010863244E+03   -0.42315E-03   -0.14025E-03  4896   0.411E-01
   1 F= -.43401086E+03 E0= -.43401086E+03  d E =-.119667E-30  mag=    21.0000
```

These are its levels at every point that was run.

```
 spin component 1
 k-point     1 :       0.0000    0.0000    0.0000
  band No.  band energies     occupation
    247      -1.2798      1.00000
    248      -1.0397      1.00000
    249       2.6321      0.00000
    250       3.2813      0.00000
 k-point     2 :       0.3333    0.0000    0.0000
  band No.  band energies     occupation
    247      -1.3716      1.00000
    248      -1.1692      1.00000
    249       2.7065      0.00000
    250       3.2382      0.00000
 k-point     3 :       0.0000    0.5000    0.0000
  band No.  band energies     occupation
    247      -1.2807      1.00000
    248      -1.0416      1.00000
    249       2.6339      0.00000
    250       3.2987      0.00000
 k-point     4 :       0.3333    0.5000    0.0000
  band No.  band energies     occupation
    247      -1.3745      1.00000
    248      -1.1700      1.00000
    249       2.7048      0.00000
    250       3.2363      0.00000
 k-point     5 :       0.0000    0.0000    0.5000
  band No.  band energies     occupation
    247      -1.2797      1.00000
    248      -1.0395      1.00000
    249       2.6320      0.00000
    250       3.2814      0.00000
 k-point     6 :       0.4000    0.0000    0.0000
  band No.  band energies     occupation
    247      -1.4019      1.00000
    248      -1.1768      1.00000
    249       2.7196      0.00000
    250       3.2074      0.00000
 spin component 2
 k-point     1 :       0.0000    0.0000    0.0000
  band No.  band energies     occupation
    226      -2.2711      1.00000
    227      -2.2574      1.00000
    228       2.8021      0.00000
    229       2.8308      0.00000
 k-point     2 :       0.3333    0.0000    0.0000
  band No.  band energies     occupation
    226      -2.3231      1.00000
    227      -2.2472      1.00000
    228       2.7970      0.00000
    229       2.8504      0.00000
 k-point     3 :       0.0000    0.5000    0.0000
  band No.  band energies     occupation
    226      -2.2705      1.00000
    227      -2.2580      1.00000
    228       2.8025      0.00000
    229       2.8304      0.00000
 k-point     4 :       0.3333    0.5000    0.0000
  band No.  band energies     occupation
    226      -2.3174      1.00000
    227      -2.2420      1.00000
    228       2.7977      0.00000
    229       2.8493      0.00000
 k-point     5 :       0.0000    0.0000    0.5000
  band No.  band energies     occupation
    226      -2.2713      1.00000
    227      -2.2576      1.00000
    228       2.8021      0.00000
    229       2.8330      0.00000
 k-point     6 :       0.4000    0.0000    0.0000
  band No.  band energies     occupation
    226      -2.3251      1.00000
    227      -2.2473      1.00000
    228       2.7967      0.00000
    229       2.8551      0.00000
```

The valence top lies at (0, 0, 0.5) in spin 1 and the conduction bottom at (0, 0, 0.5) in spin 1, so the gap is 2.6320 − (-1.0395) = 3.671 eV. Among these points the least direct gap is 3.671 eV, at (0, 0, 0.5). At the same settings the hybrid thus changes the gap by +0.821 eV. Those settings, with no rVV10, a lower cutoff and fewer points, take the gap from r²SCAN+rVV10+U's 2.846 to 2.850 eV, which no error bar here covers. Against the gap of the spectrum's own bands, HSE06's lies 3.6715 − 2.8463 = 0.8252 eV higher. Moving all their empty levels up by that puts their least direct gap at 2.846 + 0.825 = 3.67 eV.

HSE06's gap in this composition was used in choosing U, so the two gaps aren't independent.

These are the gaps within each spin, from the levels of those two runs.

| Spin | r²SCAN+U (eV) | HSE06 (eV) | Change |
| --- | --- | --- | --- |
| 1 | 2.850 | 3.672 | +0.822 |
| 2 | 4.117 | 5.038 | +0.921 |

For an error bar both were run again on a 2×1×1 mesh. First r²SCAN+U, then HSE06:

```
 spin component 1
 k-point     1 :       0.0000    0.0000    0.0000
  band No.  band energies     occupation
    247      -0.8715      1.00000
    248      -0.5964      1.00000
    249       2.2551      0.00000
    250       2.7810      0.00000
 spin component 1
 k-point     3 :       0.0000    0.0000    0.5000
  band No.  band energies     occupation
    247      -0.8712      1.00000
    248      -0.5964      1.00000
    249       2.2550      0.00000
    250       2.7811      0.00000
```

```
 spin component 1
 k-point     1 :       0.0000    0.0000    0.0000
  band No.  band energies     occupation
    247      -1.2823      1.00000
    248      -1.0431      1.00000
    249       2.6330      0.00000
    250       3.2790      0.00000
 spin component 1
 k-point     3 :       0.0000    0.0000    0.5000
  band No.  band energies     occupation
    247      -1.2869      1.00000
    248      -1.0476      1.00000
    249       2.6329      0.00000
    250       3.2791      0.00000
```

Here the gaps are 2.2550 − (-0.5964) = 2.851 eV and 2.6329 − (-1.0431) = 3.676 eV, so the hybrid's change is +0.825 eV. HSE06's gaps on the two meshes differ by |3.6715 − 3.6760| = 0.0045 eV.

Spin–orbit coupling was left out, since without a U no p, d or f shell of arsenic or a heavier element makes up 5% of either band edge.

#### Which transitions are allowed

A transition's oscillator strength along an axis is f = ΔE |r|² / (ħ²/2m), with r the dipole between its two states, read from VASP's file WAVEDER. It is added up over degenerate levels, for one spin. ħ²/2m is 3.810 eV Å². Here and below, physical constants are CODATA's. V1 is the highest filled band and C1 the lowest empty one. Here a transition counts as allowed if f reaches 0.05 along some axis, as forbidden if it stays under 0.001, and as weak in between. These are the lowest at the points of the further run, among those from at most the 11 highest filled bands to at most the 7 lowest empty ones, with r²SCAN+rVV10+U's own energies.

At Γ:

| ΔE (eV) | Spin | From | To | r² along x, y, z (Å²) | f along x | f along y | f along z | Kind |
| --- | --- | --- | --- | --- | --- | --- | --- | --- |
| 2.846 | 1 | V1 (F p 50% and Mn d 43%) | C1 (Mn d 71% and F p 21%) | 0.0051, 0.0000, 0.0019 | 0.0038 | 0.0000 | 0.0014 | weak |
| 3.129 | 1 | V2 (F p 49% and Mn d 46%) | C1 (Mn d 71% and F p 21%) | 0.0024, 0.0001, 0.0007 | 0.0020 | 0.0001 | 0.0006 | weak |
| 3.338 | 1 | V3 (F p 78% and Mn d 21%) | C1 (Mn d 71% and F p 21%) | 0.0008, 0.0006, 0.0012 | 0.0007 | 0.0005 | 0.0010 | weak |
| 3.376 | 1 | V4 (F p 81% and Mn d 19%) | C1 (Mn d 71% and F p 21%) | 0.0004, 0.0000, 0.0003 | 0.0003 | 0.0000 | 0.0003 | forbidden |
| 3.382 | 1 | V1 (F p 50% and Mn d 43%) | C2 (Mn d 63% and F p 29%) | 0.0010, 0.0001, 0.0012 | 0.0009 | 0.0001 | 0.0011 | weak |
| 3.408 | 1 | V5 (F p 82% and Mn d 17%) | C1 (Mn d 71% and F p 21%) | 0.0002, 0.0000, 0.0000 | 0.0002 | 0.0000 | 0.0000 | forbidden |
| 3.431 | 1 | V6 (F p 81% and Mn d 18%) | C1 (Mn d 71% and F p 21%) | 0.0000, 0.0000, 0.0003 | 0.0000 | 0.0000 | 0.0003 | forbidden |
| 3.458 | 1 | V1 (F p 50% and Mn d 43%) | C3 (Mn d 68% and F p 26%) | 0.0085, 0.0129, 0.0005 | 0.0077 | 0.0117 | 0.0004 | weak |
| 3.481 | 1 | V7 (F p 81% and Mn d 18%) | C1 (Mn d 71% and F p 21%) | 0.0001, 0.0004, 0.0006 | 0.0001 | 0.0003 | 0.0006 | forbidden |
| 3.593 | 1 | V8 (F p 91%) | C1 (Mn d 71% and F p 21%) | 0.0002, 0.0001, 0.0004 | 0.0002 | 0.0001 | 0.0004 | forbidden |
| 3.634 | 1 | V9 (F p 95%) | C1 (Mn d 71% and F p 21%) | 0.0001, 0.0016, 0.0008 | 0.0001 | 0.0015 | 0.0008 | weak |
| 3.664 | 1 | V2 (F p 49% and Mn d 46%) | C2 (Mn d 63% and F p 29%) | 0.0013, 0.0001, 0.0003 | 0.0013 | 0.0001 | 0.0003 | weak |

At (0, 0, 0.5):

| ΔE (eV) | Spin | From | To | r² along x, y, z (Å²) | f along x | f along y | f along z | Kind |
| --- | --- | --- | --- | --- | --- | --- | --- | --- |
| 2.846 | 1 | V1 (F p 50% and Mn d 43%) | C1 (Mn d 71% and F p 21%) | 0.0062, 0.0000, 0.0020 | 0.0046 | 0.0000 | 0.0015 | weak |
| 3.129 | 1 | V2 (F p 49% and Mn d 46%) | C1 (Mn d 71% and F p 21%) | 0.0028, 0.0001, 0.0006 | 0.0023 | 0.0001 | 0.0005 | weak |
| 3.338 | 1 | V3 (F p 77% and Mn d 21%) | C1 (Mn d 71% and F p 21%) | 0.0001, 0.0003, 0.0004 | 0.0001 | 0.0003 | 0.0004 | forbidden |
| 3.375 | 1 | V4 (F p 81% and Mn d 18%) | C1 (Mn d 71% and F p 21%) | 0.0010, 0.0001, 0.0006 | 0.0009 | 0.0001 | 0.0005 | forbidden |
| 3.382 | 1 | V1 (F p 50% and Mn d 43%) | C2 (Mn d 63% and F p 29%) | 0.0011, 0.0001, 0.0011 | 0.0010 | 0.0001 | 0.0009 | forbidden |
| 3.408 | 1 | V5 (F p 82% and Mn d 16%) | C1 (Mn d 71% and F p 21%) | 0.0000, 0.0001, 0.0005 | 0.0000 | 0.0001 | 0.0005 | forbidden |
| 3.434 | 1 | V6 (F p 80% and Mn d 18%) | C1 (Mn d 71% and F p 21%) | 0.0001, 0.0000, 0.0004 | 0.0001 | 0.0000 | 0.0004 | forbidden |
| 3.457 | 1 | V1 (F p 50% and Mn d 43%) | C3 (Mn d 68% and F p 26%) | 0.0080, 0.0130, 0.0006 | 0.0073 | 0.0118 | 0.0005 | weak |
| 3.481 | 1 | V7 (F p 81% and Mn d 18%) | C1 (Mn d 71% and F p 21%) | 0.0001, 0.0006, 0.0003 | 0.0001 | 0.0005 | 0.0002 | forbidden |
| 3.592 | 1 | V8 (F p 91%) | C1 (Mn d 71% and F p 21%) | 0.0002, 0.0021, 0.0023 | 0.0002 | 0.0020 | 0.0022 | weak |
| 3.629 | 1 | V9 (F p 96%) | C1 (Mn d 71% and F p 21%) | 0.0000, 0.0000, 0.0000 | 0.0000 | 0.0000 | 0.0000 | forbidden |
| 3.664 | 1 | V2 (F p 49% and Mn d 46%) | C2 (Mn d 63% and F p 29%) | 0.0014, 0.0002, 0.0003 | 0.0013 | 0.0002 | 0.0003 | weak |

At (0.4, 0, 0):

| ΔE (eV) | Spin | From | To | r² along x, y, z (Å²) | f along x | f along y | f along z | Kind |
| --- | --- | --- | --- | --- | --- | --- | --- | --- |
| 3.068 | 1 | V1 (F p 49% and Mn d 47%) | C1 (Mn d 72% and F p 22%) | 0.0091, 0.0001, 0.0029 | 0.0074 | 0.0001 | 0.0023 | weak |
| 3.315 | 1 | V2 (F p 54% and Mn d 43%) | C1 (Mn d 72% and F p 22%) | 0.0081, 0.0001, 0.0008 | 0.0071 | 0.0001 | 0.0007 | weak |
| 3.348 | 1 | V3 (F p 74% and Mn d 25%) | C1 (Mn d 72% and F p 22%) | 0.0014, 0.0001, 0.0000 | 0.0013 | 0.0001 | 0.0000 | weak |
| 3.446 | 1 | V4 (F p 77% and Mn d 22%) | C1 (Mn d 72% and F p 22%) | 0.0005, 0.0014, 0.0010 | 0.0004 | 0.0013 | 0.0009 | weak |
| 3.455 | 1 | V1 (F p 49% and Mn d 47%) | C2 (Mn d 60% and F p 30%) | 0.0013, 0.0010, 0.0002 | 0.0011 | 0.0009 | 0.0002 | weak |
| 3.528 | 1 | V5 (F p 82% and Mn d 17%) | C1 (Mn d 72% and F p 22%) | 0.0000, 0.0000, 0.0001 | 0.0000 | 0.0000 | 0.0001 | forbidden |
| 3.536 | 1 | V6 (F p 82% and Mn d 17%) | C1 (Mn d 72% and F p 22%) | 0.0002, 0.0003, 0.0003 | 0.0002 | 0.0003 | 0.0002 | forbidden |
| 3.585 | 1 | V7 (F p 80% and Mn d 19%) | C1 (Mn d 72% and F p 22%) | 0.0002, 0.0001, 0.0002 | 0.0002 | 0.0001 | 0.0002 | forbidden |
| 3.602 | 1 | V1 (F p 49% and Mn d 47%) | C3 (Mn d 69% and F p 25%) | 0.0026, 0.0097, 0.0038 | 0.0025 | 0.0092 | 0.0036 | weak |
| 3.664 | 1 | V8 (F p 87% and Mn d 11%) | C1 (Mn d 72% and F p 22%) | 0.0004, 0.0012, 0.0014 | 0.0003 | 0.0012 | 0.0013 | weak |
| 3.700 | 1 | V9 (F p 97%) | C1 (Mn d 72% and F p 22%) | 0.0000, 0.0003, 0.0012 | 0.0000 | 0.0003 | 0.0011 | weak |
| 3.702 | 1 | V2 (F p 54% and Mn d 43%) | C2 (Mn d 60% and F p 30%) | 0.0016, 0.0008, 0.0004 | 0.0016 | 0.0008 | 0.0004 | weak |

The lowest transition, at Γ, goes from F p 50% and Mn d 43% to Mn d 71% and F p 21%. It is weak, with f = 0.004 along x. None of the transitions listed is allowed.

#### The spectrum

These are rows of VASP's imaginary part, every 0.1 eV and then every 0.5, on the 3×2×1 mesh, from just under the gap, before any shift.

```
  frequency dependent IMAGINARY DIELECTRIC FUNCTION (independent particle, no local field effects) density-density
     E(ev)      X         Y         Z
    2.600000    0.000016    0.000000    0.000005
    2.700000    0.000823    0.000015    0.000280
    2.800000    0.005878    0.000113    0.002023
    2.900000    0.007143    0.000219    0.003890
    3.000000    0.011248    0.000761    0.013606
    3.100000    0.012868    0.000781    0.012716
    3.200000    0.014070    0.000608    0.002868
    3.300000    0.025376    0.004068    0.005188
    3.400000    0.022335    0.021715    0.012067
    3.500000    0.017561    0.041602    0.015143
    3.600000    0.013904    0.051788    0.017377
    3.700000    0.046341    0.030405    0.029905
    3.800000    0.082923    0.042202    0.049912
    3.900000    0.084753    0.075121    0.081274
    4.000000    0.080532    0.075893    0.121457
    4.100000    0.092053    0.084083    0.126094
    4.200000    0.128707    0.129900    0.138822
    4.300000    0.150606    0.172413    0.152626
    4.400000    0.172329    0.226010    0.183671
    4.500000    0.235609    0.279997    0.251441
    4.600000    0.329230    0.270166    0.313668
    4.700000    0.371827    0.249256    0.302924
    4.800000    0.312244    0.342236    0.310755
    4.900000    0.346438    0.503613    0.387557
    5.000000    0.515047    0.580885    0.473777
    5.100000    0.672869    0.620129    0.604640
    5.200000    0.678347    0.669143    0.693007
    5.300000    0.626510    0.728668    0.690339
    5.400000    0.621264    0.771303    0.684607
    5.500000    0.768166    0.769882    0.820551
    5.600000    1.052294    0.829806    1.047224
    5.700000    1.133619    1.008570    1.214989
    5.800000    1.092407    0.960553    1.204230
    5.900000    1.419842    0.979035    1.221175
    6.000000    1.732708    1.202758    1.490476
    6.100000    2.111116    1.329382    1.778628
    6.200000    2.120966    1.409155    1.807463
    6.300000    1.626955    1.320391    1.659608
    6.400000    1.386678    1.310202    1.567686
    6.500000    1.259462    1.486372    1.531327
    6.600000    1.376980    1.615609    1.554982
    6.700000    1.704927    1.796761    1.651831
    6.800000    1.712742    1.949445    1.736008
    6.900000    1.753192    2.067170    2.032349
    7.000000    1.937541    2.261518    2.220753
    7.100000    2.009978    2.115617    2.266338
    7.200000    2.012399    1.823688    2.065796
    7.300000    1.981052    1.645587    1.785829
    7.400000    1.856405    1.530199    1.695816
    7.500000    1.833889    1.390279    1.659576
    7.600000    1.737294    1.457038    1.636296
    7.700000    1.738404    1.652436    1.679033
    7.800000    1.825236    1.683232    1.735703
    7.900000    1.932902    1.711348    1.818564
    8.000000    2.096713    1.888911    1.905337
    8.100000    1.987511    2.037672    1.877977
    8.200000    1.832281    2.156691    1.819784
    8.300000    1.974376    2.115271    1.784956
    8.400000    2.015252    2.111102    1.662282
    8.500000    1.881124    2.006742    1.492684
    8.600000    1.872361    1.740116    1.474474
    8.700000    1.870547    1.535809    1.502392
    8.800000    1.775282    1.407707    1.558814
    8.900000    1.730041    1.401246    1.567177
    9.000000    1.744707    1.502397    1.570358
    9.100000    1.790172    1.606299    1.600869
    9.200000    1.888219    1.772641    1.635592
    9.300000    1.895723    1.805591    1.820428
    9.400000    1.723657    1.859812    1.899818
    9.500000    1.597433    1.875308    1.879881
    9.600000    1.570456    1.705076    1.716314
    9.700000    1.628208    1.659375    1.624392
    9.800000    1.596317    1.748843    1.516849
    9.900000    1.497675    1.722210    1.431619
   10.000000    1.377328    1.641326    1.331004
   10.100000    1.238042    1.546310    1.268892
   10.200000    1.141765    1.502688    1.332537
   10.300000    1.146586    1.537106    1.397619
   10.400000    1.192791    1.532776    1.409674
   10.500000    1.227109    1.483632    1.455528
   10.600000    1.313109    1.531604    1.460156
   10.700000    1.362136    1.646495    1.396428
   10.800000    1.332327    1.547302    1.376211
   10.900000    1.323598    1.449058    1.487082
   11.000000    1.243938    1.390830    1.446304
   11.100000    1.232347    1.357743    1.381935
   11.200000    1.299917    1.283114    1.409664
   11.300000    1.330432    1.240644    1.460199
   11.400000    1.319600    1.233169    1.476934
   11.500000    1.301482    1.134420    1.361941
   11.600000    1.224827    1.064787    1.273373
   11.700000    1.169248    1.101971    1.222248
   11.800000    1.101239    1.127219    1.100052
   11.900000    1.054250    1.131388    1.064912
   12.000000    1.046667    1.117034    1.066403
   12.100000    1.070208    1.047903    1.094310
   12.200000    1.057427    0.967330    1.113201
   12.300000    1.009515    0.951259    1.050102
   12.400000    1.023667    0.967577    1.043511
   12.500000    1.134919    1.023321    1.052457
   12.600000    1.129918    1.051184    1.049003
   12.700000    1.074615    1.036711    0.987102
   12.800000    1.057457    0.947445    0.911076
   13.000000    0.929570    0.989646    0.935272
   13.500000    0.821660    0.899372    0.925361
   14.000000    0.818434    0.811840    0.855153
   14.500000    0.771117    0.746361    0.785838
   15.000000    0.810929    0.746937    0.863583
   15.500000    0.833330    0.723437    0.854158
   16.000000    0.764677    0.828868    0.864133
   16.500000    0.872739    0.841237    0.856343
   17.000000    0.850484    0.861416    0.873764
   17.500000    0.887751    0.873342    0.881629
   18.000000    0.890520    0.888336    0.905136
   18.500000    0.948645    0.949797    0.953314
   19.000000    1.014268    0.991260    0.962223
   19.500000    0.989642    0.996371    0.945279
   20.000000    0.953271    1.013353    0.963775
   20.500000    0.993210    1.016815    0.964195
   21.000000    1.021421    1.079059    1.002258
   21.500000    0.976825    1.023899    1.013002
   22.000000    1.036730    1.027467    1.012763
   22.500000    1.012965    0.986003    1.000217
   23.000000    1.002625    0.975264    0.951823
   23.500000    1.005735    0.995263    0.940691
   24.000000    1.003018    0.892865    0.944030
```

Every transition under 30 eV was moved up by the 0.825 eV that brings the gap to HSE06's, with its dipole kept, and ε₁ was found again. That takes the mean static permittivity from 2.42 to 2.32, with principal values from 2.28 to 2.37.

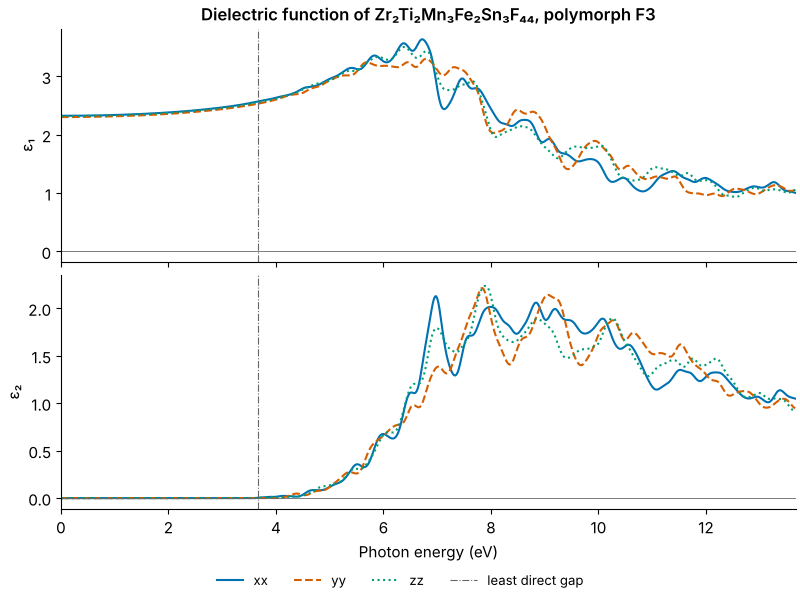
The real (top) and imaginary (bottom) diagonal parts of the dielectric tensor from independent transitions in r²SCAN+rVV10+U, moved up by 0.83 eV to HSE06's gap, smoothed by 0.05 eV.

The table gives the tensor that results, in the axes above, each value as a mean over 0.02 eV. The complex index is n + ik = √ε, the absorption coefficient is α = 4πk/λ, and the reflectance face on is |(√ε − 1)/(√ε + 1)|². In the table n, k and α are those of the mean of the tensor's diagonal, and R is the mean over its three principal polarisations.

| Energy (eV) | ε₁ xx | ε₁ yy | ε₁ zz | ε₁ xy | ε₁ xz | ε₁ yz | ε₂ xx | ε₂ yy | ε₂ zz | ε₂ xy | ε₂ xz | ε₂ yz | n | k | α (1/µm) | R (%) |
| --- | --- | --- | --- | --- | --- | --- | --- | --- | --- | --- | --- | --- | --- | --- | --- | --- |
| 0.0 | 2.33 | 2.30 | 2.32 | 0.02 | 0.04 | 0.01 | 0.00 | 0.00 | 0.00 | 0.00 | 0.00 | 0.00 | 1.522 | 0.000 | 0.00 | 4.3 |
| 0.5 | 2.33 | 2.31 | 2.32 | 0.02 | 0.04 | 0.01 | 0.00 | 0.00 | 0.00 | 0.00 | 0.00 | 0.00 | 1.523 | 0.000 | 0.00 | 4.3 |
| 1.0 | 2.34 | 2.32 | 2.33 | 0.02 | 0.04 | 0.01 | 0.00 | 0.00 | 0.00 | 0.00 | 0.00 | 0.00 | 1.526 | 0.000 | 0.00 | 4.3 |
| 1.5 | 2.36 | 2.33 | 2.35 | 0.02 | 0.04 | 0.01 | 0.00 | 0.00 | 0.00 | 0.00 | 0.00 | 0.00 | 1.532 | 0.000 | 0.00 | 4.4 |
| 2.0 | 2.38 | 2.36 | 2.38 | 0.02 | 0.05 | 0.01 | 0.00 | 0.00 | 0.00 | 0.00 | 0.00 | 0.00 | 1.540 | 0.000 | 0.00 | 4.5 |
| 2.5 | 2.42 | 2.39 | 2.41 | 0.03 | 0.05 | 0.01 | 0.00 | 0.00 | 0.00 | 0.00 | 0.00 | 0.00 | 1.552 | 0.000 | 0.00 | 4.7 |
| 2.7 | 2.44 | 2.41 | 2.43 | 0.03 | 0.05 | 0.01 | 0.00 | 0.00 | 0.00 | 0.00 | 0.00 | 0.00 | 1.557 | 0.000 | 0.00 | 4.8 |
| 2.8 | 2.45 | 2.42 | 2.44 | 0.03 | 0.05 | 0.01 | 0.00 | 0.00 | 0.00 | 0.00 | 0.00 | 0.00 | 1.561 | 0.000 | 0.00 | 4.8 |
| 2.9 | 2.46 | 2.43 | 2.45 | 0.03 | 0.05 | 0.01 | 0.00 | 0.00 | 0.00 | 0.00 | 0.00 | 0.00 | 1.564 | 0.000 | 0.00 | 4.8 |
| 3.0 | 2.47 | 2.44 | 2.46 | 0.03 | 0.05 | 0.01 | 0.00 | 0.00 | 0.00 | 0.00 | 0.00 | 0.00 | 1.567 | 0.000 | 0.00 | 4.9 |
| 3.1 | 2.48 | 2.45 | 2.47 | 0.03 | 0.05 | 0.01 | 0.00 | 0.00 | 0.00 | 0.00 | 0.00 | 0.00 | 1.571 | 0.000 | 0.00 | 4.9 |
| 3.2 | 2.49 | 2.46 | 2.48 | 0.03 | 0.05 | 0.01 | 0.00 | 0.00 | 0.00 | 0.00 | 0.00 | 0.00 | 1.575 | 0.000 | 0.00 | 5.0 |
| 3.3 | 2.51 | 2.48 | 2.50 | 0.03 | 0.05 | 0.01 | 0.00 | 0.00 | 0.00 | 0.00 | 0.00 | 0.00 | 1.579 | 0.000 | 0.00 | 5.0 |
| 3.4 | 2.52 | 2.49 | 2.51 | 0.03 | 0.05 | 0.01 | 0.00 | 0.00 | 0.00 | 0.00 | 0.00 | 0.00 | 1.584 | 0.000 | 0.00 | 5.1 |
| 3.5 | 2.54 | 2.51 | 2.53 | 0.03 | 0.05 | 0.01 | 0.00 | 0.00 | 0.00 | 0.00 | 0.00 | 0.00 | 1.589 | 0.000 | 0.00 | 5.2 |
| 3.6 | 2.56 | 2.52 | 2.55 | 0.03 | 0.05 | 0.01 | 0.00 | 0.00 | 0.00 | 0.00 | 0.00 | 0.00 | 1.595 | 0.000 | 0.00 | 5.3 |
| 3.7 | 2.58 | 2.54 | 2.57 | 0.03 | 0.05 | 0.01 | 0.01 | 0.00 | 0.00 | 0.00 | 0.00 | 0.00 | 1.600 | 0.001 | 0.04 | 5.3 |
| 3.8 | 2.60 | 2.56 | 2.59 | 0.03 | 0.06 | 0.01 | 0.01 | 0.00 | 0.01 | 0.00 | -0.01 | 0.00 | 1.606 | 0.002 | 0.09 | 5.4 |
| 3.9 | 2.61 | 2.58 | 2.59 | 0.03 | 0.06 | 0.02 | 0.01 | 0.00 | 0.01 | 0.00 | -0.01 | 0.00 | 1.611 | 0.003 | 0.12 | 5.5 |
| 4.0 | 2.64 | 2.60 | 2.61 | 0.03 | 0.07 | 0.02 | 0.01 | 0.00 | 0.00 | 0.00 | 0.00 | 0.00 | 1.618 | 0.002 | 0.07 | 5.6 |
| 4.1 | 2.66 | 2.63 | 2.65 | 0.04 | 0.07 | 0.02 | 0.02 | 0.00 | 0.00 | 0.00 | 0.00 | 0.00 | 1.627 | 0.003 | 0.13 | 5.7 |
| 4.2 | 2.67 | 2.67 | 2.67 | 0.04 | 0.06 | 0.01 | 0.02 | 0.02 | 0.01 | 0.01 | 0.00 | 0.00 | 1.635 | 0.005 | 0.21 | 5.8 |
| 4.3 | 2.70 | 2.69 | 2.70 | 0.03 | 0.07 | 0.01 | 0.02 | 0.04 | 0.02 | 0.01 | 0.00 | 0.00 | 1.642 | 0.008 | 0.33 | 5.9 |
| 4.4 | 2.74 | 2.70 | 2.73 | 0.03 | 0.07 | 0.02 | 0.01 | 0.05 | 0.02 | 0.00 | 0.00 | -0.01 | 1.650 | 0.008 | 0.37 | 6.0 |
| 4.5 | 2.80 | 2.71 | 2.78 | 0.03 | 0.07 | 0.02 | 0.03 | 0.03 | 0.02 | 0.00 | 0.00 | 0.00 | 1.662 | 0.009 | 0.41 | 6.2 |
| 4.6 | 2.82 | 2.77 | 2.82 | 0.03 | 0.07 | 0.01 | 0.08 | 0.03 | 0.04 | -0.01 | 0.00 | 0.00 | 1.675 | 0.015 | 0.72 | 6.4 |
| 4.7 | 2.83 | 2.81 | 2.86 | 0.05 | 0.07 | 0.02 | 0.09 | 0.07 | 0.07 | -0.01 | 0.00 | -0.01 | 1.683 | 0.022 | 1.07 | 6.5 |
| 4.8 | 2.86 | 2.83 | 2.88 | 0.05 | 0.08 | 0.03 | 0.08 | 0.08 | 0.11 | 0.01 | 0.00 | -0.01 | 1.690 | 0.027 | 1.32 | 6.6 |
| 4.9 | 2.91 | 2.88 | 2.89 | 0.05 | 0.09 | 0.04 | 0.09 | 0.08 | 0.13 | 0.00 | 0.01 | 0.02 | 1.701 | 0.029 | 1.42 | 6.8 |
| 5.0 | 2.96 | 2.94 | 2.93 | 0.07 | 0.09 | 0.03 | 0.12 | 0.12 | 0.13 | 0.00 | 0.01 | 0.03 | 1.716 | 0.036 | 1.82 | 7.0 |
| 5.1 | 2.99 | 2.98 | 2.97 | 0.07 | 0.08 | 0.01 | 0.15 | 0.16 | 0.15 | 0.03 | 0.01 | 0.04 | 1.727 | 0.045 | 2.31 | 7.1 |
| 5.2 | 3.05 | 3.01 | 3.03 | 0.07 | 0.08 | -0.02 | 0.17 | 0.21 | 0.17 | 0.04 | 0.00 | 0.02 | 1.741 | 0.052 | 2.75 | 7.3 |
| 5.3 | 3.12 | 3.02 | 3.09 | 0.05 | 0.10 | -0.03 | 0.21 | 0.27 | 0.23 | 0.08 | -0.01 | 0.00 | 1.755 | 0.067 | 3.63 | 7.6 |
| 5.4 | 3.16 | 3.01 | 3.10 | -0.01 | 0.12 | -0.02 | 0.30 | 0.28 | 0.30 | 0.05 | 0.02 | -0.04 | 1.760 | 0.083 | 4.57 | 7.7 |
| 5.5 | 3.12 | 3.07 | 3.09 | 0.00 | 0.10 | 0.04 | 0.37 | 0.25 | 0.31 | 0.02 | 0.03 | -0.04 | 1.761 | 0.088 | 4.93 | 7.7 |
| 5.6 | 3.12 | 3.21 | 3.16 | 0.01 | 0.11 | 0.05 | 0.33 | 0.30 | 0.30 | 0.02 | 0.02 | 0.01 | 1.781 | 0.087 | 4.94 | 8.0 |
| 5.7 | 3.25 | 3.26 | 3.25 | 0.01 | 0.12 | 0.02 | 0.33 | 0.47 | 0.37 | 0.02 | 0.04 | 0.02 | 1.807 | 0.108 | 6.24 | 8.4 |
| 5.8 | 3.37 | 3.21 | 3.31 | 0.01 | 0.12 | 0.02 | 0.47 | 0.57 | 0.45 | 0.01 | 0.07 | 0.00 | 1.820 | 0.136 | 7.99 | 8.7 |
| 5.9 | 3.34 | 3.18 | 3.34 | 0.01 | 0.07 | 0.02 | 0.64 | 0.62 | 0.58 | 0.01 | 0.08 | 0.03 | 1.821 | 0.168 | 10.04 | 8.8 |
| 6.0 | 3.25 | 3.18 | 3.31 | 0.00 | 0.05 | -0.03 | 0.69 | 0.65 | 0.67 | 0.00 | 0.01 | -0.01 | 1.812 | 0.185 | 11.27 | 8.7 |
| 6.1 | 3.24 | 3.18 | 3.27 | 0.02 | 0.12 | 0.03 | 0.64 | 0.72 | 0.70 | -0.03 | -0.02 | -0.05 | 1.807 | 0.190 | 11.75 | 8.7 |
| 6.2 | 3.34 | 3.16 | 3.33 | 0.06 | 0.16 | 0.05 | 0.62 | 0.76 | 0.68 | -0.01 | 0.01 | 0.01 | 1.820 | 0.189 | 11.87 | 8.9 |
| 6.3 | 3.52 | 3.15 | 3.47 | 0.04 | 0.19 | 0.01 | 0.71 | 0.77 | 0.77 | 0.03 | 0.05 | 0.01 | 1.850 | 0.203 | 12.97 | 9.3 |
| 6.4 | 3.59 | 3.24 | 3.52 | -0.02 | 0.18 | 0.02 | 0.98 | 0.80 | 0.99 | 0.01 | 0.12 | -0.02 | 1.874 | 0.246 | 15.96 | 9.9 |
| 6.5 | 3.44 | 3.24 | 3.42 | 0.00 | 0.13 | 0.02 | 1.14 | 0.97 | 1.19 | -0.05 | 0.16 | 0.01 | 1.859 | 0.296 | 19.52 | 10.0 |
| 6.6 | 3.46 | 3.13 | 3.30 | 0.04 | 0.09 | 0.00 | 1.07 | 0.98 | 1.21 | -0.07 | 0.11 | -0.05 | 1.839 | 0.295 | 19.74 | 9.7 |
| 6.7 | 3.68 | 3.24 | 3.35 | 0.10 | 0.13 | 0.08 | 1.30 | 0.94 | 1.20 | -0.08 | 0.11 | -0.05 | 1.875 | 0.306 | 20.81 | 10.3 |
| 6.8 | 3.57 | 3.32 | 3.48 | 0.16 | 0.12 | 0.12 | 1.68 | 1.14 | 1.40 | -0.01 | 0.18 | -0.02 | 1.896 | 0.371 | 25.55 | 11.0 |
| 6.9 | 3.38 | 3.24 | 3.31 | 0.09 | 0.06 | 0.14 | 2.02 | 1.30 | 1.74 | 0.06 | 0.20 | 0.08 | 1.875 | 0.450 | 31.49 | 11.4 |
| 7.0 | 2.76 | 3.11 | 3.00 | 0.06 | -0.01 | 0.05 | 2.19 | 1.40 | 1.81 | -0.04 | 0.17 | 0.13 | 1.793 | 0.503 | 35.67 | 11.1 |
| 7.1 | 2.39 | 2.99 | 2.78 | 0.17 | 0.01 | 0.00 | 1.74 | 1.35 | 1.71 | -0.04 | 0.09 | 0.09 | 1.714 | 0.466 | 33.54 | 9.7 |
| 7.2 | 2.49 | 3.07 | 2.77 | 0.20 | 0.03 | 0.02 | 1.43 | 1.29 | 1.58 | 0.04 | 0.16 | 0.06 | 1.718 | 0.417 | 30.46 | 9.2 |
| 7.3 | 2.65 | 3.18 | 2.76 | 0.19 | -0.07 | -0.02 | 1.28 | 1.44 | 1.55 | 0.10 | 0.14 | 0.08 | 1.741 | 0.408 | 30.21 | 9.3 |
| 7.4 | 2.92 | 3.13 | 2.84 | 0.19 | -0.10 | -0.02 | 1.32 | 1.60 | 1.53 | 0.13 | 0.03 | 0.02 | 1.772 | 0.418 | 31.39 | 9.8 |
| 7.5 | 2.98 | 3.11 | 2.86 | 0.21 | 0.00 | 0.01 | 1.64 | 1.74 | 1.64 | 0.23 | -0.09 | 0.06 | 1.790 | 0.468 | 35.54 | 10.5 |
| 7.6 | 2.78 | 2.98 | 2.90 | 0.10 | 0.12 | -0.04 | 1.72 | 1.92 | 1.69 | 0.34 | -0.04 | 0.05 | 1.772 | 0.502 | 38.65 | 10.7 |
| 7.7 | 2.80 | 2.85 | 2.93 | -0.06 | 0.15 | -0.04 | 1.72 | 2.02 | 1.95 | 0.34 | 0.00 | 0.01 | 1.774 | 0.535 | 41.75 | 11.1 |
| 7.8 | 2.78 | 2.63 | 2.69 | -0.19 | 0.20 | 0.00 | 1.90 | 2.23 | 2.19 | 0.27 | 0.07 | -0.02 | 1.750 | 0.601 | 47.53 | 11.7 |
| 7.9 | 2.60 | 2.21 | 2.39 | -0.27 | 0.15 | 0.04 | 2.01 | 2.18 | 2.26 | 0.11 | 0.15 | 0.00 | 1.676 | 0.640 | 51.28 | 11.5 |
| 8.0 | 2.45 | 2.03 | 2.04 | -0.17 | 0.12 | 0.03 | 2.02 | 1.89 | 2.16 | -0.05 | 0.15 | 0.04 | 1.603 | 0.630 | 51.12 | 10.6 |
| 8.1 | 2.28 | 2.04 | 1.94 | -0.08 | 0.12 | 0.01 | 2.00 | 1.68 | 1.83 | -0.02 | 0.17 | 0.04 | 1.561 | 0.589 | 48.33 | 9.6 |
| 8.2 | 2.19 | 2.06 | 2.02 | -0.08 | 0.09 | 0.01 | 1.88 | 1.57 | 1.72 | -0.04 | 0.21 | 0.04 | 1.549 | 0.556 | 46.18 | 8.9 |
| 8.3 | 2.18 | 2.15 | 2.06 | 0.00 | 0.04 | 0.02 | 1.84 | 1.41 | 1.66 | -0.06 | 0.24 | 0.04 | 1.552 | 0.528 | 44.41 | 8.6 |
| 8.4 | 2.13 | 2.37 | 2.09 | 0.03 | -0.05 | 0.02 | 1.76 | 1.41 | 1.64 | 0.00 | 0.16 | 0.06 | 1.568 | 0.512 | 43.58 | 8.6 |
| 8.5 | 2.23 | 2.45 | 2.15 | 0.00 | 0.02 | -0.01 | 1.72 | 1.61 | 1.66 | 0.05 | 0.05 | 0.09 | 1.596 | 0.520 | 44.82 | 8.9 |
| 8.6 | 2.26 | 2.36 | 2.14 | -0.04 | 0.18 | -0.06 | 1.81 | 1.70 | 1.73 | -0.01 | 0.08 | 0.09 | 1.597 | 0.546 | 47.63 | 9.3 |
| 8.7 | 2.26 | 2.37 | 2.13 | 0.03 | 0.22 | -0.11 | 1.90 | 1.70 | 1.79 | -0.06 | 0.29 | 0.06 | 1.602 | 0.561 | 49.44 | 9.6 |
| 8.8 | 2.15 | 2.41 | 2.03 | 0.11 | 0.03 | -0.12 | 2.07 | 1.84 | 1.89 | 0.01 | 0.41 | 0.01 | 1.600 | 0.604 | 53.83 | 10.2 |
| 8.9 | 1.88 | 2.32 | 1.89 | 0.08 | -0.09 | -0.11 | 2.04 | 2.00 | 1.89 | 0.09 | 0.33 | -0.07 | 1.559 | 0.634 | 57.15 | 10.4 |
| 9.0 | 1.88 | 2.16 | 1.79 | 0.04 | -0.11 | 0.00 | 1.84 | 2.14 | 1.84 | 0.10 | 0.26 | -0.12 | 1.531 | 0.634 | 57.80 | 10.1 |
| 9.1 | 1.96 | 1.92 | 1.71 | 0.03 | -0.12 | 0.04 | 1.93 | 2.14 | 1.79 | 0.11 | 0.29 | -0.02 | 1.510 | 0.647 | 59.68 | 10.2 |
| 9.2 | 1.79 | 1.79 | 1.60 | -0.01 | -0.24 | 0.00 | 2.02 | 2.11 | 1.71 | 0.14 | 0.24 | -0.02 | 1.471 | 0.661 | 61.65 | 10.2 |
| 9.3 | 1.68 | 1.55 | 1.60 | -0.09 | -0.23 | 0.03 | 1.90 | 2.06 | 1.53 | 0.12 | 0.11 | 0.00 | 1.422 | 0.644 | 60.66 | 9.5 |
| 9.4 | 1.68 | 1.40 | 1.72 | -0.09 | -0.18 | 0.00 | 1.88 | 1.81 | 1.47 | 0.05 | 0.09 | 0.01 | 1.404 | 0.611 | 58.26 | 8.9 |
| 9.5 | 1.61 | 1.43 | 1.78 | -0.08 | -0.17 | -0.02 | 1.88 | 1.57 | 1.49 | 0.04 | 0.05 | 0.00 | 1.398 | 0.589 | 56.74 | 8.4 |
| 9.6 | 1.53 | 1.55 | 1.81 | -0.09 | -0.14 | -0.02 | 1.80 | 1.43 | 1.54 | -0.02 | 0.02 | -0.06 | 1.398 | 0.569 | 55.37 | 8.0 |
| 9.7 | 1.56 | 1.73 | 1.77 | -0.01 | -0.10 | 0.05 | 1.73 | 1.39 | 1.57 | -0.03 | 0.00 | -0.05 | 1.412 | 0.553 | 54.41 | 7.8 |
| 9.8 | 1.58 | 1.84 | 1.77 | -0.01 | -0.03 | 0.06 | 1.74 | 1.48 | 1.57 | 0.00 | -0.01 | -0.02 | 1.430 | 0.557 | 55.37 | 8.0 |
| 9.9 | 1.58 | 1.90 | 1.78 | 0.01 | 0.04 | 0.08 | 1.78 | 1.57 | 1.60 | 0.00 | 0.07 | 0.00 | 1.442 | 0.572 | 57.37 | 8.4 |
| 10.0 | 1.54 | 1.88 | 1.81 | 0.01 | -0.01 | 0.10 | 1.86 | 1.74 | 1.61 | 0.01 | 0.16 | 0.08 | 1.450 | 0.598 | 60.62 | 8.9 |
| 10.1 | 1.36 | 1.76 | 1.82 | 0.05 | -0.06 | -0.01 | 1.91 | 1.81 | 1.77 | 0.03 | 0.19 | 0.17 | 1.433 | 0.639 | 65.40 | 9.5 |
| 10.2 | 1.20 | 1.69 | 1.65 | 0.02 | -0.16 | -0.13 | 1.78 | 1.85 | 1.89 | 0.12 | 0.19 | 0.06 | 1.395 | 0.658 | 68.08 | 9.7 |
| 10.3 | 1.19 | 1.52 | 1.45 | -0.08 | -0.20 | -0.09 | 1.62 | 1.89 | 1.91 | 0.10 | 0.10 | -0.05 | 1.354 | 0.668 | 69.69 | 9.6 |
| 10.4 | 1.25 | 1.37 | 1.27 | -0.06 | -0.19 | -0.02 | 1.56 | 1.74 | 1.76 | 0.02 | 0.08 | -0.06 | 1.309 | 0.645 | 67.96 | 9.0 |
| 10.5 | 1.27 | 1.46 | 1.26 | -0.04 | -0.22 | 0.00 | 1.61 | 1.64 | 1.64 | 0.04 | 0.04 | -0.07 | 1.310 | 0.621 | 66.04 | 8.6 |
| 10.6 | 1.16 | 1.47 | 1.21 | -0.06 | -0.21 | 0.07 | 1.62 | 1.74 | 1.55 | 0.05 | -0.03 | -0.03 | 1.296 | 0.633 | 67.96 | 8.7 |
| 10.7 | 1.07 | 1.33 | 1.22 | -0.09 | -0.15 | 0.02 | 1.53 | 1.74 | 1.45 | 0.02 | -0.07 | 0.01 | 1.262 | 0.622 | 67.48 | 8.3 |
| 10.8 | 1.02 | 1.26 | 1.24 | -0.09 | -0.10 | 0.02 | 1.41 | 1.66 | 1.35 | 0.00 | -0.06 | -0.05 | 1.237 | 0.596 | 65.29 | 7.7 |
| 10.9 | 1.05 | 1.23 | 1.33 | -0.09 | -0.10 | 0.10 | 1.27 | 1.58 | 1.27 | -0.04 | -0.04 | -0.05 | 1.231 | 0.558 | 61.65 | 7.0 |
| 11.0 | 1.12 | 1.27 | 1.44 | -0.04 | -0.09 | 0.14 | 1.17 | 1.51 | 1.31 | -0.06 | -0.06 | 0.02 | 1.248 | 0.531 | 59.25 | 6.5 |
| 11.1 | 1.25 | 1.29 | 1.44 | -0.03 | -0.06 | 0.10 | 1.14 | 1.53 | 1.39 | -0.05 | -0.06 | 0.13 | 1.270 | 0.533 | 59.91 | 6.6 |
| 11.2 | 1.32 | 1.26 | 1.42 | -0.01 | -0.07 | -0.01 | 1.18 | 1.53 | 1.40 | -0.05 | -0.06 | 0.11 | 1.273 | 0.538 | 61.10 | 6.7 |
| 11.3 | 1.36 | 1.23 | 1.40 | -0.04 | -0.03 | -0.03 | 1.21 | 1.49 | 1.44 | -0.04 | -0.08 | 0.04 | 1.275 | 0.542 | 62.10 | 6.8 |
| 11.4 | 1.39 | 1.30 | 1.35 | 0.00 | -0.02 | 0.03 | 1.29 | 1.50 | 1.46 | -0.09 | -0.06 | 0.00 | 1.285 | 0.550 | 63.58 | 7.0 |
| 11.5 | 1.32 | 1.23 | 1.28 | 0.04 | 0.01 | 0.09 | 1.37 | 1.64 | 1.43 | -0.05 | -0.07 | 0.07 | 1.271 | 0.581 | 67.75 | 7.5 |
| 11.6 | 1.26 | 1.05 | 1.33 | 0.00 | 0.04 | 0.01 | 1.33 | 1.59 | 1.36 | -0.03 | -0.04 | 0.14 | 1.241 | 0.575 | 67.57 | 7.3 |
| 11.7 | 1.22 | 1.00 | 1.35 | 0.01 | 0.04 | -0.05 | 1.33 | 1.47 | 1.47 | -0.10 | -0.02 | 0.09 | 1.234 | 0.577 | 68.41 | 7.4 |
| 11.8 | 1.18 | 1.00 | 1.21 | 0.10 | 0.07 | -0.02 | 1.26 | 1.40 | 1.47 | -0.08 | 0.01 | 0.05 | 1.206 | 0.571 | 68.29 | 7.2 |
| 11.9 | 1.24 | 0.99 | 1.21 | 0.10 | 0.04 | -0.02 | 1.22 | 1.36 | 1.38 | -0.02 | 0.03 | 0.08 | 1.204 | 0.549 | 66.22 | 6.7 |
| 12.0 | 1.27 | 0.96 | 1.23 | 0.09 | 0.07 | -0.06 | 1.28 | 1.31 | 1.41 | 0.01 | 0.04 | 0.06 | 1.206 | 0.552 | 67.08 | 6.8 |
| 12.1 | 1.22 | 0.99 | 1.20 | 0.08 | 0.05 | -0.03 | 1.33 | 1.24 | 1.44 | 0.01 | 0.10 | 0.00 | 1.202 | 0.555 | 68.02 | 6.8 |
| 12.2 | 1.16 | 0.99 | 1.10 | 0.09 | 0.01 | 0.01 | 1.32 | 1.25 | 1.49 | 0.03 | 0.11 | 0.06 | 1.187 | 0.570 | 70.48 | 7.1 |
| 12.3 | 1.09 | 0.93 | 0.97 | 0.08 | -0.02 | -0.04 | 1.32 | 1.17 | 1.40 | 0.06 | 0.13 | 0.08 | 1.147 | 0.565 | 70.39 | 6.9 |
| 12.4 | 1.03 | 1.00 | 0.96 | 0.05 | -0.08 | -0.07 | 1.25 | 1.07 | 1.29 | 0.07 | 0.12 | 0.03 | 1.132 | 0.531 | 66.80 | 6.3 |
| 12.5 | 1.02 | 1.08 | 0.94 | 0.04 | -0.10 | -0.02 | 1.18 | 1.09 | 1.24 | 0.06 | 0.07 | -0.01 | 1.132 | 0.518 | 65.62 | 6.0 |
| 12.6 | 1.02 | 1.07 | 0.93 | 0.04 | -0.09 | 0.02 | 1.12 | 1.12 | 1.13 | 0.06 | 0.05 | 0.04 | 1.122 | 0.500 | 63.91 | 5.6 |
| 12.7 | 1.05 | 1.06 | 1.01 | 0.03 | -0.08 | -0.01 | 1.06 | 1.13 | 1.07 | 0.08 | 0.04 | 0.10 | 1.128 | 0.481 | 61.95 | 5.2 |
| 12.8 | 1.10 | 1.02 | 1.06 | 0.01 | -0.08 | -0.08 | 1.05 | 1.12 | 1.06 | 0.07 | 0.04 | 0.09 | 1.134 | 0.475 | 61.62 | 5.2 |
| 12.9 | 1.12 | 0.98 | 1.10 | 0.01 | -0.09 | -0.09 | 1.07 | 1.07 | 1.08 | 0.06 | 0.03 | 0.06 | 1.136 | 0.472 | 61.77 | 5.1 |
| 13.0 | 1.09 | 0.99 | 1.07 | 0.00 | -0.09 | -0.14 | 1.07 | 0.99 | 1.12 | 0.06 | 0.00 | 0.05 | 1.128 | 0.469 | 61.82 | 5.1 |
| 13.1 | 1.10 | 1.06 | 1.03 | 0.00 | -0.06 | -0.14 | 1.02 | 0.95 | 1.07 | 0.04 | -0.02 | -0.04 | 1.125 | 0.449 | 59.61 | 4.7 |
| 13.2 | 1.17 | 1.12 | 1.07 | 0.02 | -0.03 | -0.08 | 1.00 | 0.96 | 1.04 | 0.04 | 0.00 | -0.09 | 1.145 | 0.437 | 58.48 | 4.4 |
| 13.3 | 1.20 | 1.14 | 1.06 | 0.03 | -0.05 | -0.01 | 1.11 | 1.01 | 1.05 | 0.06 | 0.02 | -0.09 | 1.159 | 0.456 | 61.51 | 4.8 |
| 13.4 | 1.08 | 1.11 | 1.05 | 0.02 | -0.06 | 0.04 | 1.15 | 1.05 | 1.04 | 0.08 | -0.01 | -0.02 | 1.143 | 0.472 | 64.17 | 5.1 |
| 13.5 | 1.03 | 1.06 | 1.00 | -0.01 | -0.03 | -0.01 | 1.08 | 1.05 | 1.01 | 0.08 | -0.01 | 0.03 | 1.117 | 0.468 | 64.09 | 5.0 |
| 13.6 | 1.03 | 1.03 | 1.03 | -0.01 | -0.03 | -0.03 | 1.06 | 0.97 | 0.92 | 0.07 | 0.02 | 0.01 | 1.106 | 0.444 | 61.27 | 4.5 |
| 14.0 | 1.04 | 1.05 | 1.11 | -0.04 | -0.08 | -0.02 | 0.93 | 0.99 | 0.93 | 0.05 | 0.03 | 0.03 | 1.117 | 0.426 | 60.38 | 4.2 |
| 14.5 | 1.11 | 1.03 | 1.07 | -0.02 | -0.07 | -0.03 | 0.82 | 0.86 | 0.86 | 0.03 | -0.01 | 0.02 | 1.104 | 0.385 | 56.52 | 3.5 |
| 15.0 | 1.15 | 1.08 | 1.14 | -0.02 | -0.03 | -0.02 | 0.82 | 0.79 | 0.86 | 0.02 | 0.02 | -0.06 | 1.122 | 0.367 | 55.82 | 3.2 |
| 15.5 | 1.20 | 1.16 | 1.23 | -0.01 | 0.00 | -0.05 | 0.80 | 0.74 | 0.87 | 0.05 | -0.01 | 0.00 | 1.149 | 0.350 | 55.03 | 3.1 |
| 16.0 | 1.18 | 1.16 | 1.16 | -0.04 | -0.02 | 0.04 | 0.80 | 0.76 | 0.88 | 0.01 | -0.02 | -0.06 | 1.138 | 0.358 | 58.09 | 3.2 |
| 16.5 | 1.21 | 1.28 | 1.18 | -0.04 | -0.04 | 0.01 | 0.79 | 0.73 | 0.79 | -0.01 | 0.00 | -0.01 | 1.155 | 0.335 | 55.97 | 2.9 |
| 17.0 | 1.29 | 1.24 | 1.19 | -0.04 | -0.06 | 0.01 | 0.86 | 0.82 | 0.88 | -0.01 | -0.02 | -0.01 | 1.173 | 0.364 | 62.78 | 3.4 |
| 17.5 | 1.22 | 1.25 | 1.23 | -0.05 | -0.02 | 0.01 | 0.90 | 0.84 | 0.87 | -0.01 | -0.04 | -0.02 | 1.170 | 0.371 | 65.87 | 3.4 |
| 18.0 | 1.23 | 1.26 | 1.17 | -0.03 | 0.03 | -0.02 | 0.89 | 0.83 | 0.84 | -0.02 | -0.03 | -0.02 | 1.163 | 0.366 | 66.80 | 3.3 |
| 18.5 | 1.23 | 1.25 | 1.21 | -0.01 | -0.01 | -0.02 | 0.89 | 0.90 | 0.89 | -0.02 | 0.00 | -0.03 | 1.172 | 0.382 | 71.59 | 3.6 |
| 19.0 | 1.24 | 1.24 | 1.21 | 0.01 | 0.00 | 0.02 | 0.96 | 0.93 | 0.93 | 0.00 | 0.01 | -0.02 | 1.179 | 0.398 | 76.63 | 3.9 |
| 19.5 | 1.16 | 1.19 | 1.15 | -0.03 | 0.02 | 0.04 | 0.96 | 0.98 | 1.00 | 0.03 | -0.03 | 0.00 | 1.161 | 0.422 | 83.40 | 4.2 |
| 20.0 | 1.09 | 1.17 | 1.08 | -0.01 | 0.00 | 0.00 | 1.00 | 0.99 | 0.98 | 0.01 | -0.02 | 0.01 | 1.141 | 0.435 | 88.13 | 4.4 |
| 20.5 | 1.04 | 1.12 | 1.06 | -0.02 | 0.03 | -0.01 | 0.97 | 1.04 | 0.97 | 0.02 | 0.00 | 0.01 | 1.126 | 0.440 | 91.45 | 4.5 |
| 21.0 | 1.09 | 1.06 | 1.04 | 0.00 | -0.01 | 0.01 | 0.99 | 1.07 | 0.99 | -0.01 | 0.02 | 0.03 | 1.127 | 0.451 | 95.95 | 4.6 |
| 21.5 | 1.03 | 0.99 | 1.03 | 0.00 | 0.01 | -0.02 | 1.02 | 1.06 | 0.98 | 0.01 | 0.02 | -0.03 | 1.109 | 0.461 | 100.37 | 4.8 |
| 22.0 | 0.95 | 0.93 | 0.93 | -0.05 | -0.03 | 0.03 | 1.01 | 1.06 | 1.02 | -0.01 | 0.03 | 0.00 | 1.079 | 0.476 | 106.17 | 5.1 |
| 22.5 | 0.95 | 0.87 | 0.90 | -0.04 | -0.04 | 0.03 | 1.03 | 1.02 | 0.97 | -0.03 | -0.01 | 0.02 | 1.064 | 0.472 | 107.74 | 5.1 |
| 23.0 | 0.83 | 0.79 | 0.88 | -0.01 | -0.01 | 0.01 | 1.00 | 0.99 | 1.01 | -0.01 | -0.02 | -0.01 | 1.033 | 0.483 | 112.70 | 5.4 |
| 23.5 | 0.81 | 0.81 | 0.78 | 0.01 | -0.01 | 0.04 | 1.00 | 1.04 | 0.98 | -0.03 | -0.01 | 0.02 | 1.021 | 0.492 | 117.25 | 5.6 |
| 24.0 | 0.75 | 0.73 | 0.75 | -0.02 | -0.03 | 0.01 | 1.03 | 0.98 | 0.99 | -0.02 | -0.01 | 0.03 | 0.996 | 0.501 | 121.91 | 5.9 |
| 24.5 | 0.67 | 0.64 | 0.73 | -0.01 | -0.01 | -0.03 | 0.97 | 1.00 | 0.97 | 0.02 | -0.01 | 0.02 | 0.969 | 0.507 | 125.79 | 6.3 |
| 25.0 | 0.57 | 0.62 | 0.61 | 0.01 | -0.01 | 0.00 | 0.94 | 0.85 | 0.93 | -0.02 | -0.01 | 0.02 | 0.917 | 0.493 | 124.94 | 6.4 |

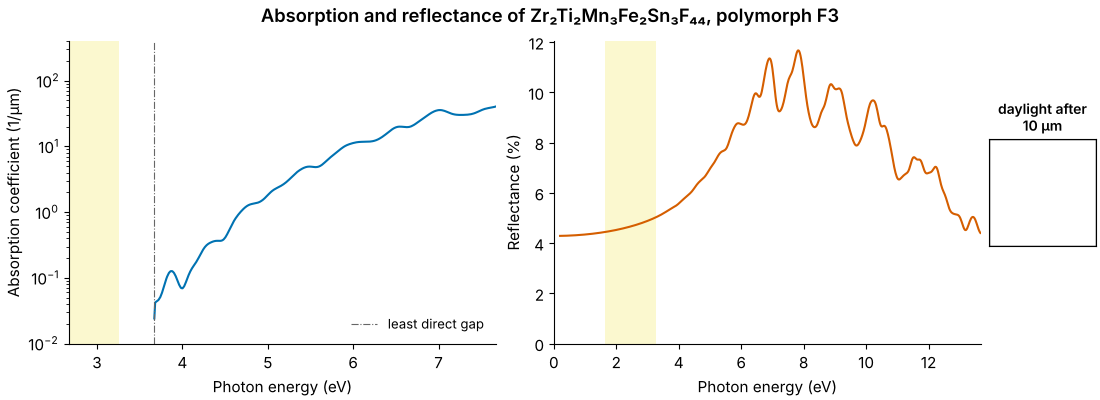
The absorption coefficient of the mean permittivity (left), and the reflectance face on as a mean over polarisations, smoothed by 0.05 eV (middle), moved up by 0.83 eV to HSE06's gap. Yellow marks the visible range. The square is the colour of daylight after 10 µm of the crystal, with no loss to reflection.

Daylight that has passed 10 µm of the crystal has the CIELAB coordinates L* 100, a* 0, b* 0, which is colourless. With no shift it has L* 100, a* -3, b* 5, which is pale yellow-green. Daylight and the eye are the CIE's standards, D65 and the observer of 1931. Excitons, which are left out, absorb below the gap, and so could colour it.

These are the most prominent peaks of the mean ε₂ between bands below 14 eV, after smoothing by 0.1 eV. The shares are those of the transitions within 0.25 eV of each, by the shells on which they start and end.

| Energy (eV) | ε₂ | Largest shares |
| --- | --- | --- |
| 7.00 | 1.68 | F p → Ti d 31%, F p → Mn d 21% and F p → Fe d 17% |
| 7.88 | 2.08 | F p → Mn d 29%, F p → Ti d 22% and F p → F p 17% |
| 8.98 | 1.95 | F p → Mn d 22%, F p → Ti d 21% and F p → F p 16% |
| 10.18 | 1.81 | F p → Ti d 25%, F p → Zr d 22% and F p → F p 15% |

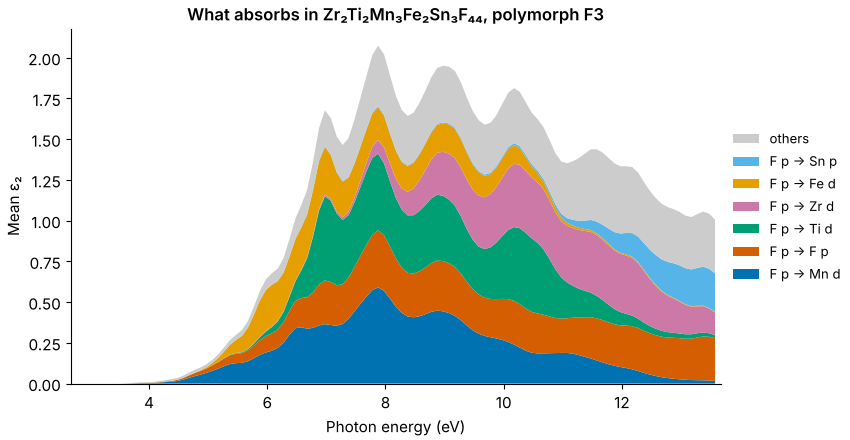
The mean ε₂, moved up by 0.83 eV to HSE06's gap, smoothed by 0.1 eV and split by the shells on which its transitions start and end. The shares are those at the coarser mesh's points, by the states' weights in the atoms' spheres.

#### Energy loss and films

A fast electron loses energy in proportion to −Im(1/ε), which peaks at a plasmon, where ε₁ passes through zero. A peak at which ε₁ stays far from zero comes from transitions between bands, and the main plasmon can lie above the range shown. Local fields, which are left out, move such peaks, and transitions above 30 eV count here only by their static part. The curve is highest near the end of its range, and isn't reliable there, since local fields can damp such a rise strongly and the calculated bands are running out.

A free-standing film of thickness d passes the share |(1 − r²) e^(iδ) / (1 − r² e^(2iδ))|² of the light, with r = (√ε − 1)/(√ε + 1) and δ = 2π √ε d/λ. The table gives it in %, for the mean permittivity.

| Wavelength (nm) | 50 nm | 200 nm | 1000 nm |
| --- | --- | --- | --- |
| 193 | 38.6 | 2.8 | 0.0 |
| 248 | 76.0 | 61.2 | 14.3 |
| 355 | 81.7 | 92.0 | 99.4 |
| 405 | 83.9 | 82.5 | 90.3 |
| 486 | 87.2 | 89.2 | 84.5 |
| 589 | 90.3 | 99.6 | 91.6 |
| 656 | 91.8 | 99.3 | 88.1 |
| 1064 | 96.5 | 84.7 | 97.2 |
| 1550 | 98.3 | 85.6 | 99.8 |
| 2500 | 99.3 | 91.7 | 93.0 |

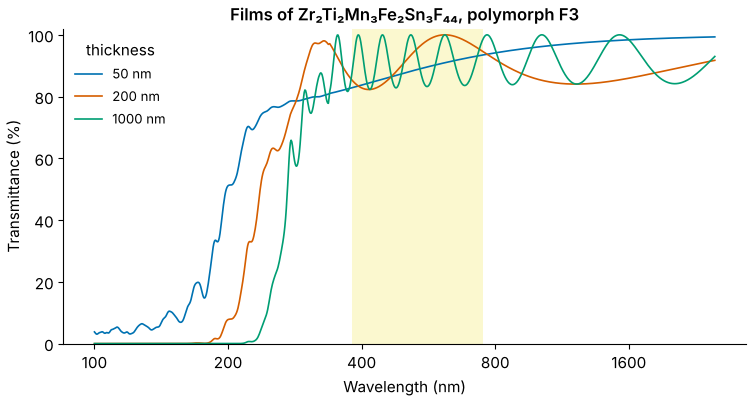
The transmittance of free-standing films of fine grains, with their interference fringes, moved up by 0.83 eV to HSE06's gap. Yellow marks the visible range.

#### Refractive index

Under the gap the principal indices are the roots of the tensor's eigenvalues, and the birefringence is the greatest less the least. The lattice's part, which lowers the index in the infrared, is left out.

| Wavelength (nm) | Least | Middle | Greatest | Mean | Birefringence |
| --- | --- | --- | --- | --- | --- |
| 355 | 1.573 | 1.581 | 1.611 | 1.589 | 0.038 |
| 405 | 1.555 | 1.563 | 1.591 | 1.569 | 0.037 |
| 486 | 1.539 | 1.547 | 1.574 | 1.553 | 0.035 |
| 589 | 1.528 | 1.536 | 1.562 | 1.542 | 0.034 |
| 656 | 1.524 | 1.532 | 1.558 | 1.538 | 0.033 |
| 1064 | 1.515 | 1.522 | 1.547 | 1.528 | 0.032 |
| 1550 | 1.511 | 1.519 | 1.544 | 1.525 | 0.032 |
| 2500 | 1.510 | 1.517 | 1.542 | 1.523 | 0.032 |
| 5000 | 1.509 | 1.517 | 1.541 | 1.522 | 0.032 |

The Abbe number is (n₅₈₉ − 1)/(n₄₈₆ − n₆₅₆) = 0.5423/0.01493 = 36. Infrared phonons and excitons, which are missing, would both lower it.

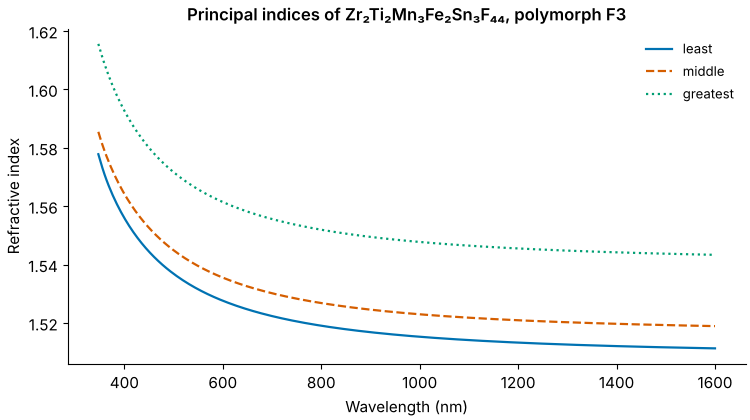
The three principal refractive indices where the crystal doesn't absorb by direct transitions, moved up by 0.83 eV to HSE06's gap. The lattice's part is left out.

Up to 2.75 eV the mean permittivity fits Sellmeier's form n² = 1.6040 + 0.7125 λ²/(λ² − 0.02798), with λ in µm, and misses by 2.1e-05 as a root mean square. From it come the group index, n − λ dn/dλ, and the dispersion of the group velocity, λ³/(2πc²) d²n/dλ². The lattice's part, which turns the dispersion negative in the infrared, is left out.

| Wavelength (nm) | Index | Group index | Dispersion (fs²/mm) |
| --- | --- | --- | --- |
| 486 | 1.553 | 1.623 | 210 |
| 589 | 1.542 | 1.586 | 153 |
| 656 | 1.538 | 1.573 | 130 |
| 1064 | 1.528 | 1.540 | 71 |
| 1550 | 1.525 | 1.530 | 47 |
| 2500 | 1.523 | 1.525 | 28 |

#### As a solar absorber

A film of thickness d with a mirror behind it absorbs the share 1 − exp(−2αd) of each energy in the standard spectrum AM1.5G (ASTM G173, 1000 W/m²), which gives its short-circuit current J. Its dark current is taken as the emission of a perfect absorber with its gap of 3.6715 eV, without spin–orbit coupling, at 300 K: J₀ = 2πq (kT)³ (x² + 2x + 2) exp(−x)/(h³c²) = 1.17e-55 mA/cm², with q the electron's charge and x the gap over kT. So a weak edge lowers the current, and isn't allowed to raise the open-circuit voltage, V = kT ln(J/J₀ + 1)/q. The efficiency is the greatest power on the diode's curve, J × V × the fill factor, over the sunlight's. All the sunlight above the gap would give 0.2 mA/cm² and 0.6%, which is Shockley and Queisser's limit. Defects, reflection and transport are left out.

| Thickness (nm) | J (mA/cm²) | Share of the light above the gap (%) | V (V) | Fill factor | Efficiency (%) |
| --- | --- | --- | --- | --- | --- |
| 50 | 0.00 | 1 | 3.102 | 0.952 | 0.0 |
| 100 | 0.00 | 1 | 3.120 | 0.952 | 0.0 |
| 200 | 0.01 | 3 | 3.138 | 0.953 | 0.0 |
| 500 | 0.01 | 7 | 3.161 | 0.953 | 0.0 |
| 1000 | 0.03 | 14 | 3.178 | 0.953 | 0.1 |
| 2000 | 0.05 | 25 | 3.194 | 0.953 | 0.2 |
| 5000 | 0.11 | 50 | 3.212 | 0.953 | 0.3 |

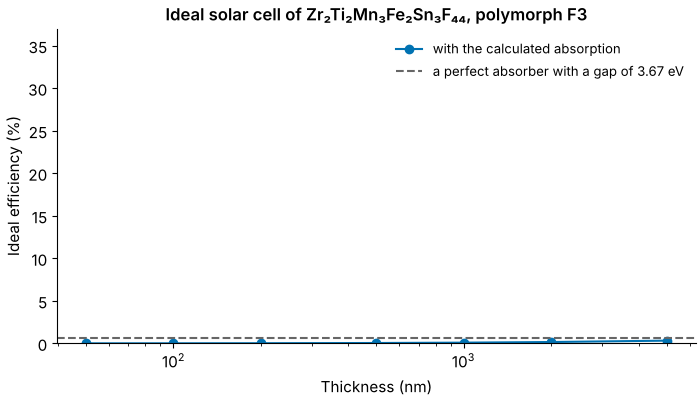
An ideal solar cell's efficiency against the film's thickness, with two passes of the light and a perfect absorber's dark current.

#### Error bars

Each value was found again from the coarser mesh's spectrum, and with the gap raised by its own error bar. Its error bar is the root of the sum of the two changes' squares. That covers the sampling of the Brillouin zone alone, and not along a₃, where both meshes have the same count. The last column has each value with r²SCAN+rVV10+U's own gap. Neither covers excitons, local fields or the lattice's motion.

|  | Finer mesh | Coarser mesh | Gap raised by its error bar | ± | With no shift |
| --- | --- | --- | --- | --- | --- |
| Mean electronic permittivity after the shift | 2.317 | 2.321 | 2.316 | 0.005 | 2.424 |
| Least principal permittivity | 2.277 | 2.283 | 2.276 | 0.006 | 2.380 |
| Greatest principal permittivity | 2.373 | 2.379 | 2.373 | 0.006 | 2.487 |
| Mean index at 589 nm | 1.5423 | 1.5440 | 1.5421 | 0.0017 | 1.5855 |
| Birefringence at 589 nm without local fields | 0.0339 | 0.0338 | 0.0339 | 0.0000 | 0.0377 |
| Abbe number | 36.3 | 36.2 | 36.4 | 0.2 | 26.2 |
| Energy at which absorption first reaches 1 per µm (eV) | 4.679 | 4.702 | 4.684 | 0.023 | 3.924 |
| Absorption 0.5 eV above the least direct gap (1/µm) | 0.18 | 0.23 | 0.18 | 0.05 | 0.14 |
| Absorption 1 eV above the least direct gap (1/µm) | 0.97 | 0.84 | 0.97 | 0.13 | 0.79 |
| Ideal solar efficiency of a 500 nm film (%) | 0.04 | 0.04 | 0.04 | 0.00 | 0.78 |
| Ideal solar efficiency of a 2 µm film (%) | 0.16 | 0.16 | 0.16 | 0.00 | 2.28 |
| Solar limit of a perfect absorber with the same gap (%) | 0.65 | 0.65 | 0.63 | 0.01 | 6.47 |
| Reflectance at 589 nm (%) | 4.55 | 4.57 | 4.55 | 0.02 | 5.13 |

The error bar of HSE06's gaps is the 0.0045 eV between its two meshes, and covers the mesh alone.

#### Limits

The shift rests on HSE06. Another hybrid can give another gap, which the error bars don't cover.

Local fields differ between the axes, so they can change the birefringence by far more than its error bar here. A self-consistent response to a field includes them, and this spectrum doesn't.

Gaussians at a few k-points give the absorption just above the edge as separate bumps, and what they spill under the least direct gap is cut from ε₂ but kept in ε₁. So the onset and any thin film's efficiency are rough.

Transitions within an open shell (d–d or f–f), which are weak but can set a crystal's colour, aren't described by independent electrons. Nor are the multiplets and the pull of a hole left in such a shell, so an edge that starts on one is rough.



Further known sources of error: the limited number of empty bands.

## Carrier masses

The bands are VASP's, in r²SCAN, with a Hubbard U where the polymorph has one.

### Carrier masses of Zr2Ti2Mn3Fe2Sn3F44 (F3)

State F3-4 stands for the polymorph. Values are also given for F3-1, which has no share of its own.

### Ordering F3-4

#### The bands

The cell, in Å, is the one relaxed in r²SCAN+rVV10, with 56 atoms. Tensors below are in its Cartesian frame, directions in square brackets are the nearest short multiples of its vectors, within 8°, and k-points are fractions of its reciprocal vectors.

```
    5.2812    -0.0220    -0.0425
   -1.5457     9.5663    -0.0062
   -2.2157    -1.8429    14.5046
```

The density was found in r²SCAN+U without spin–orbit coupling, in VASP, with plane waves to 500 eV on a 5×3×2 mesh. rVV10, which serves the forces, is left out. U − J is 4 eV on Mn d, as fixed by matching half of HSE06's gap in this compound; 4 eV on Fe d, as fixed by matching half of HSE06's gap in this compound. The moments were started parallel, which needn't be the lowest order, and the cell ended with 21.0 μB. That state is kept at every temperature. That parts the two spins' edges by 539 meV for holes and 726 meV for electrons. Once heat disorders the moments both spins would count alike, which can double a band's effective density of states and add up to (k/e) ln 2 to the size of its Seebeck coefficient.

VASP printed these iterations, with the energy, its change and the residuals:

```
       N       E                     dE             d eps       ncg     rms          rms(c)
DAV:   1     0.112053221370E+05    0.11205E+05   -0.19857E+05 34155   0.598E+03
DAV:   2     0.305696688654E+04   -0.81484E+04   -0.73659E+04 35505   0.163E+03
DAV:   3     0.779181063480E+02   -0.29790E+04   -0.27531E+04 37395   0.785E+02
DAV:   4    -0.627361845442E+03   -0.70528E+03   -0.67521E+03 37500   0.445E+02
DAV:   5    -0.758088949458E+03   -0.13073E+03   -0.12789E+03 38310   0.286E+02
DAV:   6    -0.786925748573E+03   -0.28837E+02   -0.28341E+02 38400   0.129E+02    0.765E+01
DAV:   7    -0.556490488152E+03    0.23044E+03   -0.30194E+02 36525   0.139E+02    0.609E+01
DAV:   8    -0.538661226360E+03    0.17829E+02   -0.20375E+02 37320   0.113E+02    0.506E+01
DAV:   9    -0.527084189938E+03    0.11577E+02   -0.10633E+02 37905   0.823E+01    0.345E+01
DAV:  10    -0.529176770701E+03   -0.20926E+01   -0.21450E+01 38145   0.402E+01    0.288E+01
DAV:  11    -0.531981123437E+03   -0.28044E+01   -0.44319E+00 38055   0.242E+01    0.232E+01
DAV:  12    -0.532851217696E+03   -0.87009E+00   -0.69544E+00 37560   0.422E+01    0.108E+01
DAV:  13    -0.533527200277E+03   -0.67598E+00   -0.23851E+00 38280   0.157E+01    0.524E+00
DAV:  14    -0.533548739147E+03   -0.21539E-01   -0.60032E-01 37710   0.814E+00    0.200E+00
DAV:  15    -0.533560933948E+03   -0.12195E-01   -0.13871E-01 38385   0.499E+00    0.123E+00
DAV:  16    -0.533557132206E+03    0.38017E-02   -0.54283E-02 37590   0.312E+00    0.774E-01
DAV:  17    -0.533555505647E+03    0.16266E-02   -0.21516E-02 37680   0.207E+00    0.296E-01
DAV:  18    -0.533555836950E+03   -0.33130E-03   -0.62833E-03 38400   0.787E-01    0.196E-01
DAV:  19    -0.533555973232E+03   -0.13628E-03   -0.21052E-03 34470   0.601E-01    0.113E-01
DAV:  20    -0.533555978905E+03   -0.56726E-05   -0.18126E-04 16335   0.272E-01    0.519E-02
DAV:  21    -0.533555768950E+03    0.20995E-03   -0.39970E-04 20235   0.306E-01    0.427E-02
DAV:  22    -0.533555604294E+03    0.16466E-03   -0.25813E-04 17340   0.219E-01    0.360E-02
DAV:  23    -0.533555566083E+03    0.38211E-04   -0.46237E-04 19935   0.216E-01    0.315E-02
DAV:  24    -0.533555563564E+03    0.25182E-05   -0.18033E-04 16590   0.174E-01    0.163E-02
DAV:  25    -0.533555540923E+03    0.22642E-04   -0.10582E-04 15645   0.222E-01    0.113E-02
DAV:  26    -0.533555583030E+03   -0.42107E-04   -0.47194E-04 18750   0.127E-01    0.168E-02
DAV:  27    -0.533555588180E+03   -0.51507E-05   -0.83823E-05 14175   0.130E-01
   1 F= -.53355559E+03 E0= -.53355559E+03  d E =-.184797E-59  mag=    21.0004
```

Transport needs the bands' slopes within a few kT of each edge, which a uniform mesh smooths over where a valley is narrow. So the levels were found on an 8×6×4 mesh. No band bends sharply enough near an edge to need a finer spacing there. The mesh has 100 distinct k-points. 32 valence and 11 conduction levels come within 1.2 eV of the edges, and BoltzTraP2 fitted each by a Fourier series that reaches 107 Å in real space. The density, the levels and the fit took 16246 s on 60 CPUs (AMD EPYC).

These are the levels in eV that VASP returned at those k-points, beginning with the nearest to either edge. V1 is the highest valence level and C1 the lowest conduction level.

| k | V3 | V2 | V1 | C1 | C2 | C3 |
| --- | --- | --- | --- | --- | --- | --- |
| (0, 0, 0) | −1.0869 | −0.8730 | −0.5985 | 2.2540 | 2.7809 | 2.8539 |
| (0, 0, 0.5) | −1.0866 | −0.8728 | −0.5985 | 2.2539 | 2.7810 | 2.8536 |
| (0, 0, 0.25) | −1.0868 | −0.8729 | −0.5986 | 2.2539 | 2.7809 | 2.8537 |
| (0, 0.167, 0.5) | −1.0873 | −0.8736 | −0.5991 | 2.2542 | 2.7831 | 2.8513 |
| (0, 0.167, −0.25) | −1.0877 | −0.8738 | −0.5991 | 2.2542 | 2.7830 | 2.8513 |
| (0, 0.167, 0) | −1.0876 | −0.8738 | −0.5991 | 2.2543 | 2.7830 | 2.8515 |
| (0, 0.167, 0.25) | −1.0873 | −0.8736 | −0.5991 | 2.2543 | 2.7830 | 2.8514 |
| (0, 0.333, 0.5) | −1.0886 | −0.8752 | −0.6001 | 2.2549 | 2.7879 | 2.8460 |
| (0, 0.333, −0.25) | −1.0888 | −0.8752 | −0.6001 | 2.2549 | 2.7878 | 2.8461 |
| (0, 0.333, 0.25) | −1.0883 | −0.8750 | −0.6002 | 2.2551 | 2.7879 | 2.8461 |
| (0, 0.333, 0) | −1.0884 | −0.8750 | −0.6001 | 2.2552 | 2.7879 | 2.8463 |
| (0, 0.5, 0.5) | −1.0891 | −0.8760 | −0.6005 | 2.2553 | 2.7907 | 2.8429 |
| (0, 0.5, 0.25) | −1.0888 | −0.8759 | −0.6006 | 2.2554 | 2.7907 | 2.8430 |
| (0, 0.5, 0) | −1.0887 | −0.8757 | −0.6007 | 2.2556 | 2.7908 | 2.8432 |
| (0.125, −0.167, 0.25) | −1.0885 | −0.8907 | −0.6317 | 2.2680 | 2.7836 | 2.8533 |
| (0.125, −0.167, 0.5) | −1.0885 | −0.8914 | −0.6312 | 2.2680 | 2.7837 | 2.8532 |
| (0.125, −0.167, 0) | −1.0893 | −0.8911 | −0.6312 | 2.2681 | 2.7835 | 2.8533 |
| (0.125, −0.167, −0.25) | −1.0892 | −0.8920 | −0.6307 | 2.2681 | 2.7836 | 2.8532 |
| (0.125, 0, 0.25) | −1.0871 | −0.8896 | −0.6323 | 2.2682 | 2.7839 | 2.8531 |
| (0.125, 0, 0) | −1.0876 | −0.8902 | −0.6316 | 2.2683 | 2.7840 | 2.8532 |
| (0.125, 0, 0.5) | −1.0876 | −0.8904 | −0.6316 | 2.2683 | 2.7839 | 2.8531 |
| (0.125, 0, −0.25) | −1.0882 | −0.8911 | −0.6310 | 2.2683 | 2.7840 | 2.8530 |
| (0.125, −0.333, 0.5) | −1.0883 | −0.8932 | −0.6320 | 2.2683 | 2.7870 | 2.8501 |
| (0.125, −0.333, 0.25) | −1.0887 | −0.8922 | −0.6327 | 2.2684 | 2.7869 | 2.8502 |
| (0.125, −0.333, −0.25) | −1.0889 | −0.8935 | −0.6316 | 2.2685 | 2.7870 | 2.8502 |
| (0.125, −0.333, 0) | −1.0892 | −0.8925 | −0.6322 | 2.2686 | 2.7869 | 2.8502 |
| (0.125, 0.167, 0.5) | −1.0869 | −0.8910 | −0.6328 | 2.2688 | 2.7875 | 2.8498 |
| (0.125, 0.167, −0.25) | −1.0871 | −0.8918 | −0.6322 | 2.2688 | 2.7877 | 2.8497 |
| (0.125, 0.167, 0) | −1.0863 | −0.8907 | −0.6331 | 2.2689 | 2.7877 | 2.8498 |
| (0.125, 0.167, 0.25) | −1.0861 | −0.8900 | −0.6337 | 2.2689 | 2.7875 | 2.8499 |
| (0.125, 0.5, 0.5) | −1.0875 | −0.8939 | −0.6334 | 2.2689 | 2.7911 | 2.8462 |
| (0.125, 0.5, −0.25) | −1.0874 | −0.8941 | −0.6329 | 2.2690 | 2.7913 | 2.8463 |
| (0.125, 0.333, 0.5) | −1.0869 | −0.8928 | −0.6338 | 2.2691 | 2.7913 | 2.8460 |
| (0.125, 0.5, 0.25) | −1.0875 | −0.8926 | −0.6341 | 2.2691 | 2.7910 | 2.8463 |
| (0.125, 0.333, −0.25) | −1.0865 | −0.8932 | −0.6333 | 2.2692 | 2.7916 | 2.8461 |
| (0.125, 0.5, 0) | −1.0875 | −0.8929 | −0.6337 | 2.2692 | 2.7911 | 2.8464 |
| (0.125, 0.333, 0.25) | −1.0864 | −0.8916 | −0.6346 | 2.2693 | 2.7913 | 2.8462 |
| (0.125, 0.333, 0) | −1.0861 | −0.8920 | −0.6340 | 2.2694 | 2.7916 | 2.8463 |
| (0.25, −0.333, 0.25) | −1.0566 | −0.9318 | −0.6999 | 2.2988 | 2.7702 | 2.8505 |
| (0.25, −0.333, 0.5) | −1.0567 | −0.9323 | −0.6995 | 2.2988 | 2.7702 | 2.8504 |
| (0.25, −0.333, −0.25) | −1.0574 | −0.9317 | −0.6992 | 2.2989 | 2.7706 | 2.8500 |
| (0.25, −0.333, 0) | −1.0570 | −0.9311 | −0.6996 | 2.2990 | 2.7706 | 2.8501 |
| (0.25, 0.5, 0.5) | −1.0561 | −0.9335 | −0.7008 | 2.2991 | 2.7720 | 2.8504 |
| (0.25, 0.5, 0.25) | −1.0560 | −0.9327 | −0.7015 | 2.2992 | 2.7719 | 2.8504 |
| (0.25, 0.5, −0.25) | −1.0564 | −0.9329 | −0.7006 | 2.2992 | 2.7724 | 2.8502 |
| (0.25, −0.167, 0.25) | −1.0571 | −0.9297 | −0.6991 | 2.2992 | 2.7696 | 2.8505 |
| (0.25, 0.5, 0) | −1.0564 | −0.9322 | −0.7013 | 2.2993 | 2.7723 | 2.8502 |
| (0.25, −0.167, 0) | −1.0577 | −0.9292 | −0.6986 | 2.2993 | 2.7701 | 2.8501 |
| (0.25, −0.167, 0.5) | −1.0574 | −0.9302 | −0.6986 | 2.2993 | 2.7696 | 2.8503 |
| (0.25, −0.167, −0.25) | −1.0582 | −0.9299 | −0.6980 | 2.2994 | 2.7700 | 2.8499 |
| (0.25, 0.333, −0.25) | −1.0562 | −0.9324 | −0.7011 | 2.2999 | 2.7735 | 2.8505 |
| (0.25, 0.333, 0.5) | −1.0563 | −0.9325 | −0.7014 | 2.3000 | 2.7731 | 2.8506 |
| (0.25, 0, 0) | −1.0576 | −0.9284 | −0.6991 | 2.3001 | 2.7711 | 2.8504 |
| (0.25, 0, 0.25) | −1.0572 | −0.9286 | −0.6996 | 2.3001 | 2.7707 | 2.8507 |
| (0.25, 0, 0.5) | −1.0576 | −0.9294 | −0.6990 | 2.3001 | 2.7707 | 2.8504 |
| (0.25, 0, −0.25) | −1.0582 | −0.9293 | −0.6985 | 2.3001 | 2.7711 | 2.8501 |
| (0.25, 0.333, 0) | −1.0560 | −0.9314 | −0.7019 | 2.3001 | 2.7734 | 2.8506 |
| (0.25, 0.333, 0.25) | −1.0561 | −0.9315 | −0.7022 | 2.3001 | 2.7730 | 2.8507 |
| (0.25, 0.167, 0) | −1.0568 | −0.9295 | −0.7008 | 2.3004 | 2.7727 | 2.8507 |
| (0.25, 0.167, −0.25) | −1.0571 | −0.9305 | −0.6999 | 2.3004 | 2.7728 | 2.8505 |
| (0.25, 0.167, 0.25) | −1.0568 | −0.9295 | −0.7013 | 2.3005 | 2.7723 | 2.8509 |
| (0.25, 0.167, 0.5) | −1.0571 | −0.9305 | −0.7005 | 2.3005 | 2.7723 | 2.8506 |
| (0.375, 0.5, 0.5) | −1.0193 | −0.9785 | −0.7415 | 2.3253 | 2.7188 | 2.8543 |
| (0.375, 0.5, −0.25) | −1.0202 | −0.9773 | −0.7413 | 2.3253 | 2.7193 | 2.8540 |
| (0.375, 0.5, 0) | −1.0216 | −0.9773 | −0.7404 | 2.3254 | 2.7194 | 2.8538 |
| (0.375, 0.5, 0.25) | −1.0209 | −0.9785 | −0.7408 | 2.3254 | 2.7189 | 2.8541 |
| (0.375, −0.333, 0.25) | −1.0205 | −0.9773 | −0.7397 | 2.3255 | 2.7190 | 2.8532 |
| (0.375, −0.333, 0.5) | −1.0195 | −0.9767 | −0.7407 | 2.3255 | 2.7188 | 2.8532 |
| (0.375, −0.333, 0) | −1.0217 | −0.9757 | −0.7394 | 2.3256 | 2.7195 | 2.8528 |
| (0.375, −0.333, −0.25) | −1.0208 | −0.9751 | −0.7403 | 2.3256 | 2.7193 | 2.8528 |
| (0.375, 0.333, −0.25) | −1.0197 | −0.9769 | −0.7414 | 2.3263 | 2.7202 | 2.8554 |
| (0.375, 0.333, 0) | −1.0214 | −0.9766 | −0.7408 | 2.3264 | 2.7202 | 2.8552 |
| (0.375, 0.333, 0.5) | −1.0192 | −0.9777 | −0.7418 | 2.3265 | 2.7196 | 2.8555 |
| (0.375, 0.333, 0.25) | −1.0210 | −0.9774 | −0.7411 | 2.3266 | 2.7197 | 2.8554 |
| (0.375, −0.167, 0.25) | −1.0203 | −0.9749 | −0.7391 | 2.3267 | 2.7198 | 2.8533 |
| (0.375, −0.167, 0) | −1.0217 | −0.9732 | −0.7386 | 2.3268 | 2.7203 | 2.8531 |
| (0.375, −0.167, 0.5) | −1.0197 | −0.9743 | −0.7401 | 2.3269 | 2.7195 | 2.8532 |
| (0.375, −0.167, −0.25) | −1.0211 | −0.9726 | −0.7396 | 2.3270 | 2.7200 | 2.8529 |
| (0.375, 0.167, 0) | −1.0215 | −0.9743 | −0.7400 | 2.3275 | 2.7209 | 2.8556 |
| (0.375, 0, 0) | −1.0217 | −0.9725 | −0.7389 | 2.3277 | 2.7209 | 2.8545 |
| (0.375, 0.167, −0.25) | −1.0201 | −0.9744 | −0.7406 | 2.3277 | 2.7209 | 2.8556 |
| (0.375, 0.167, 0.25) | −1.0209 | −0.9751 | −0.7406 | 2.3278 | 2.7203 | 2.8556 |
| (0.375, 0, 0.25) | −1.0205 | −0.9736 | −0.7394 | 2.3279 | 2.7204 | 2.8546 |
| (0.375, 0, −0.25) | −1.0207 | −0.9723 | −0.7397 | 2.3280 | 2.7207 | 2.8544 |
| (0.375, 0.167, 0.5) | −1.0193 | −0.9752 | −0.7412 | 2.3280 | 2.7203 | 2.8557 |
| (0.375, 0, 0.5) | −1.0197 | −0.9736 | −0.7404 | 2.3281 | 2.7201 | 2.8545 |
| (0.5, 0.5, 0.5) | −1.0073 | −0.9998 | −0.7486 | 2.3348 | 2.6902 | 2.8566 |
| (0.5, 0.5, 0.25) | −1.0134 | −0.9953 | −0.7475 | 2.3349 | 2.6906 | 2.8563 |
| (0.5, 0.5, 0) | −1.0173 | −0.9928 | −0.7465 | 2.3350 | 2.6910 | 2.8559 |
| (0.5, 0.333, −0.25) | −1.0120 | −0.9953 | −0.7473 | 2.3356 | 2.6913 | 2.8567 |
| (0.5, 0.333, 0) | −1.0165 | −0.9922 | −0.7462 | 2.3357 | 2.6916 | 2.8563 |
| (0.5, 0.333, 0.5) | −1.0067 | −0.9988 | −0.7484 | 2.3358 | 2.6909 | 2.8569 |
| (0.5, 0.333, 0.25) | −1.0131 | −0.9938 | −0.7474 | 2.3359 | 2.6912 | 2.8565 |
| (0.5, 0.167, 0) | −1.0150 | −0.9907 | −0.7457 | 2.3372 | 2.6928 | 2.8572 |
| (0.5, 0.167, −0.25) | −1.0107 | −0.9937 | −0.7468 | 2.3372 | 2.6924 | 2.8574 |
| (0.5, 0.167, 0.25) | −1.0119 | −0.9923 | −0.7469 | 2.3376 | 2.6923 | 2.8572 |
| (0.5, 0.167, 0.5) | −1.0062 | −0.9965 | −0.7481 | 2.3377 | 2.6919 | 2.8574 |
| (0.5, 0, 0) | −1.0143 | −0.9900 | −0.7454 | 2.3379 | 2.6933 | 2.8576 |
| (0.5, 0, 0.25) | −1.0108 | −0.9920 | −0.7467 | 2.3382 | 2.6928 | 2.8577 |
| (0.5, 0, 0.5) | −1.0059 | −0.9953 | −0.7480 | 2.3386 | 2.6924 | 2.8578 |

BoltzTraP2 returned −0.5985 eV for the valence band's top and 2.2539 eV for the conduction band's bottom. Their difference is a gap of 2.852 eV, against 1.203 eV in the run that relaxed the cell, which had rVV10 and other settings, and no Hubbard term. The gap is left as it is, with no hybrid's correction.

A series can swing between its points, so 20 further k-points beside the edges were calculated and kept out of the fit:

| k | V1 calculated | V1 fitted | C1 calculated | C1 fitted |
| --- | --- | --- | --- | --- |
| (0.004, −0.012, −0.011) | −0.5986 | −0.5985 | 2.2540 | 2.2540 |
| (−0.02, −0.009, 0.028) | −0.5995 | −0.5994 | 2.2543 | 2.2544 |
| (−0.012, 0.032, −0.071) | −0.5990 | −0.5989 | 2.2541 | 2.2541 |
| (−0.051, 0.059, 0.057) | −0.6042 | −0.6042 | 2.2565 | 2.2565 |
| (0.004, −0.012, 0.239) | −0.5986 | −0.5986 | 2.2539 | 2.2539 |
| (−0.02, −0.009, 0.278) | −0.5994 | −0.5994 | 2.2543 | 2.2543 |
| (−0.012, 0.032, 0.179) | −0.5988 | −0.5989 | 2.2541 | 2.2541 |
| (−0.051, 0.059, 0.307) | −0.6042 | −0.6041 | 2.2564 | 2.2565 |
| (0.004, −0.012, 0.489) | −0.5986 | −0.5985 | 2.2539 | 2.2539 |
| (−0.02, −0.009, −0.472) | −0.5995 | −0.5994 | 2.2543 | 2.2543 |
| (−0.012, 0.032, 0.429) | −0.5988 | −0.5988 | 2.2541 | 2.2540 |
| (−0.051, 0.059, −0.443) | −0.6045 | −0.6044 | 2.2564 | 2.2564 |
| (0.004, 0.155, −0.011) | −0.5991 | −0.5991 | 2.2543 | 2.2543 |
| (−0.02, 0.158, 0.028) | −0.5997 | −0.5997 | 2.2546 | 2.2546 |
| (−0.012, 0.199, −0.071) | −0.5995 | −0.5995 | 2.2546 | 2.2545 |
| (−0.051, 0.226, 0.057) | −0.6048 | −0.6047 | 2.2569 | 2.2569 |
| (0.004, 0.155, 0.239) | −0.5991 | −0.5991 | 2.2543 | 2.2543 |
| (−0.02, 0.158, 0.278) | −0.5997 | −0.5997 | 2.2546 | 2.2546 |
| (−0.012, 0.199, 0.179) | −0.5995 | −0.5995 | 2.2545 | 2.2546 |
| (−0.051, 0.226, 0.307) | −0.6047 | −0.6046 | 2.2568 | 2.2568 |

Over all the bands, weighted by how near each level is to its edge, the root mean square miss is 0.1 meV. The series doesn't overshoot the calculated edges.

#### Valleys and band edges

A valley is a minimum of a band's distance from the gap. Minima with a barrier of under 15 meV between them count as one valley, which is placed at a point of symmetry if it holds one, and its depth is that of its lowest point. These lie within 0.3 eV of their edge. Copies are those that symmetry makes, less any that are joined in that way, and more copies or bands hold more carriers at the same energy. Each band here holds one electron to a cell, since the two spins are counted apart.

| Carriers | k | Depth (eV) | Copies | Bands |
| --- | --- | --- | --- | --- |
| holes | (0, 0, 0) | 0.000 | 1 | 1 |
| holes | (0, 0, 0.5) | 0.274 | 1 | 1 |
| electrons | (0, 0, 0.5) | 0.000 | 1 | 1 |

The highest valence band is 0.15 eV wide among the calculated points, and the lowest conduction band 0.08 eV.

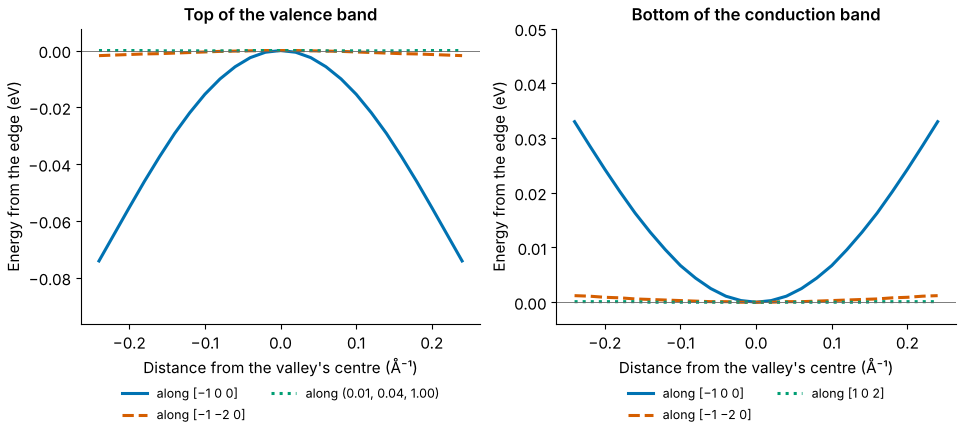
The interpolated bands of ordering F3-4 of Zr2Ti2Mn3Fe2Sn3F44 (F3) near each edge, in r²SCAN+U, along the three principal axes of that side's conductivity. Thick lines are the band at the edge, and thin ones any of the next three that come into view. The two panels have their own scales.

The band at the holes' edge, in eV from that edge, through k = (0, 0, 0):

| Distance (Å⁻¹) | Along [−1 0 0] | Along [−1 −2 0] | Along (0.01, 0.04, 1.00) |
| --- | --- | --- | --- |
| −0.24 | −0.0741 | −0.0018 | 0.0000 |
| −0.22 | −0.0647 | −0.0016 | 0.0000 |
| −0.20 | −0.0553 | −0.0014 | 0.0000 |
| −0.18 | −0.0461 | −0.0012 | 0.0000 |
| −0.16 | −0.0374 | −0.0011 | −0.0001 |
| −0.14 | −0.0292 | −0.0009 | −0.0001 |
| −0.12 | −0.0219 | −0.0007 | −0.0001 |
| −0.10 | −0.0154 | −0.0005 | −0.0001 |
| −0.08 | −0.0100 | −0.0003 | −0.0001 |
| −0.06 | −0.0057 | −0.0002 | −0.0001 |
| −0.04 | −0.0025 | −0.0001 | 0.0000 |
| −0.02 | −0.0006 | 0.0000 | 0.0000 |
| 0.00 | 0.0000 | 0.0000 | 0.0000 |
| 0.02 | −0.0006 | 0.0000 | 0.0000 |
| 0.04 | −0.0025 | −0.0001 | 0.0000 |
| 0.06 | −0.0057 | −0.0002 | −0.0001 |
| 0.08 | −0.0100 | −0.0003 | −0.0001 |
| 0.10 | −0.0154 | −0.0005 | −0.0001 |
| 0.12 | −0.0219 | −0.0007 | −0.0001 |
| 0.14 | −0.0292 | −0.0009 | −0.0001 |
| 0.16 | −0.0374 | −0.0011 | −0.0001 |
| 0.18 | −0.0461 | −0.0012 | 0.0000 |
| 0.20 | −0.0553 | −0.0014 | 0.0000 |
| 0.22 | −0.0647 | −0.0016 | 0.0000 |
| 0.24 | −0.0741 | −0.0018 | 0.0000 |

Its rise is its mean move away from the gap at ±0.04 Å⁻¹, and a parabola has m/mₑ = 3.81 eV Å² × k² over that rise. These masses are the fitted series' at this one point, and the next section's average over all the warm carriers.

| Along | Rise (meV) | Mass (mₑ) |
| --- | --- | --- |
| [−1 0 0] | 2.50 | 2.4 |
| [−1 −2 0] | 0.10 | flat |
| (0.01, 0.04, 1.00) | 0.00 | flat |

The band at the electrons' edge, in eV from that edge, through k = (0, 0, 0.5):

| Distance (Å⁻¹) | Along [−1 0 0] | Along [−1 −2 0] | Along [1 0 2] |
| --- | --- | --- | --- |
| −0.24 | 0.0330 | 0.0012 | 0.0001 |
| −0.22 | 0.0286 | 0.0011 | 0.0001 |
| −0.20 | 0.0243 | 0.0009 | 0.0001 |
| −0.18 | 0.0202 | 0.0008 | 0.0001 |
| −0.16 | 0.0163 | 0.0006 | 0.0001 |
| −0.14 | 0.0128 | 0.0005 | 0.0000 |
| −0.12 | 0.0096 | 0.0004 | 0.0000 |
| −0.10 | 0.0067 | 0.0003 | 0.0000 |
| −0.08 | 0.0044 | 0.0002 | 0.0000 |
| −0.06 | 0.0025 | 0.0001 | 0.0000 |
| −0.04 | 0.0011 | 0.0001 | 0.0000 |
| −0.02 | 0.0003 | 0.0000 | 0.0000 |
| 0.00 | 0.0000 | 0.0000 | 0.0000 |
| 0.02 | 0.0003 | 0.0000 | 0.0000 |
| 0.04 | 0.0011 | 0.0001 | 0.0000 |
| 0.06 | 0.0025 | 0.0001 | 0.0000 |
| 0.08 | 0.0044 | 0.0002 | 0.0000 |
| 0.10 | 0.0067 | 0.0003 | 0.0000 |
| 0.12 | 0.0096 | 0.0004 | 0.0000 |
| 0.14 | 0.0128 | 0.0005 | 0.0000 |
| 0.16 | 0.0163 | 0.0006 | 0.0001 |
| 0.18 | 0.0202 | 0.0008 | 0.0001 |
| 0.20 | 0.0243 | 0.0009 | 0.0001 |
| 0.22 | 0.0286 | 0.0011 | 0.0001 |
| 0.24 | 0.0330 | 0.0012 | 0.0001 |

Its rises and masses are found in the same way.

| Along | Rise (meV) | Mass (mₑ) |
| --- | --- | --- |
| [−1 0 0] | 1.10 | 5.5 |
| [−1 −2 0] | 0.10 | flat |
| [1 0 2] | 0.00 | flat |

#### Effective masses

The mass that counts for conduction averages over every valley and band that the carriers occupy. With one time τ between collisions, σ = ne²τ/m, so the calculated σ/τ and n give the tensor 1/m without any knowledge of τ.

For holes at 300 K, BoltzTraP2 returned these densities and conductivities, with σ/τ in 10¹⁶ S/(m s):

| Fermi level into the band (eV) | Holes per cm³ | xx | xy | xz | yy | yz | zz |
| --- | --- | --- | --- | --- | --- | --- | --- |
| −0.260 | 1.13×10¹⁶ | 0.0106 | 0.0000 | −0.0001 | 0.0000 | 0.0000 | 0.0000 |
| −0.240 | 2.45×10¹⁶ | 0.0230 | −0.0001 | −0.0002 | 0.0000 | 0.0000 | 0.0000 |
| −0.220 | 5.30×10¹⁶ | 0.0500 | −0.0002 | −0.0004 | 0.0001 | 0.0000 | 0.0000 |
| −0.200 | 1.15×10¹⁷ | 0.1083 | −0.0004 | −0.0009 | 0.0001 | 0.0000 | 0.0000 |
| −0.180 | 2.49×10¹⁷ | 0.2346 | −0.0009 | −0.0019 | 0.0002 | 0.0000 | 0.0001 |
| −0.160 | 5.39×10¹⁷ | 0.5081 | −0.0020 | −0.0041 | 0.0005 | 0.0000 | 0.0002 |
| −0.140 | 1.17×10¹⁸ | 1.0995 | −0.0042 | −0.0089 | 0.0011 | 0.0000 | 0.0003 |
| −0.120 | 2.52×10¹⁸ | 2.3740 | −0.0091 | −0.0192 | 0.0024 | 0.0000 | 0.0007 |
| −0.100 | 5.43×10¹⁸ | 5.1031 | −0.0196 | −0.0412 | 0.0051 | 0.0000 | 0.0016 |
| −0.080 | 1.16×10¹⁹ | 10.8661 | −0.0419 | −0.0878 | 0.0108 | 0.0000 | 0.0034 |
| −0.060 | 2.43×10¹⁹ | 22.6878 | −0.0878 | −0.1832 | 0.0220 | 0.0000 | 0.0071 |
| −0.040 | 4.93×10¹⁹ | 45.5731 | −0.1776 | −0.3681 | 0.0427 | 0.0001 | 0.0144 |
| −0.020 | 9.44×10¹⁹ | 85.3873 | −0.3366 | −0.6896 | 0.0750 | 0.0002 | 0.0270 |

Between those rows, the 1.0×10¹⁷ holes per cm³ of a net doping of 10¹⁷ have this σ/τ, in the same unit:

```
    0.094239    -0.000362    -0.000761
   -0.000362     0.000095     0.000000
   -0.000761     0.000000     0.000030
```

Dividing by ne²/mₑ = 0.2818, also in that unit, gives 1/m in 1/mₑ:

```
    0.33442    -0.00128    -0.00270
   -0.00128     0.00034     0.00000
   -0.00270     0.00000     0.00011
```

Its principal masses are 3.0 along [1 0 0], over 30 along [1 2 0] and over 30 along (0.01, 0.04, 1.00). The conductivity mass of grains side by side is their harmonic mean, 8.96 mₑ. The Fermi level lies 0.204 eV from the edge, inside the gap, where one parabolic band of free electrons would hold 9.54×10¹⁵ per cm³. The density-of-states mass is therefore (1.00×10¹⁷/9.54×10¹⁵)^(2/3) = 4.79 mₑ.

With four different tenths of the k-points left out of the fit, though never the two at the edges, the conductivity mass is 8.958, 8.957, 8.955 and 8.958. Its largest change, 0.0038 mₑ, is taken as the error from the sampling.

For electrons at 300 K, BoltzTraP2 returned these densities and conductivities, with σ/τ in 10¹⁶ S/(m s):

| Fermi level into the band (eV) | Electrons per cm³ | xx | xy | xz | yy | yz | zz |
| --- | --- | --- | --- | --- | --- | --- | --- |
| −0.272 | 1.18×10¹⁶ | 0.0034 | 0.0000 | 0.0000 | 0.0000 | 0.0000 | 0.0000 |
| −0.252 | 2.56×10¹⁶ | 0.0074 | 0.0000 | −0.0001 | 0.0000 | 0.0000 | 0.0000 |
| −0.232 | 5.55×10¹⁶ | 0.0160 | −0.0001 | −0.0001 | 0.0000 | 0.0000 | 0.0000 |
| −0.212 | 1.20×10¹⁷ | 0.0347 | −0.0001 | −0.0003 | 0.0000 | 0.0000 | 0.0000 |
| −0.192 | 2.61×10¹⁷ | 0.0752 | −0.0003 | −0.0006 | 0.0001 | 0.0000 | 0.0000 |
| −0.172 | 5.65×10¹⁷ | 0.1629 | −0.0006 | −0.0013 | 0.0002 | 0.0000 | 0.0000 |
| −0.152 | 1.22×10¹⁸ | 0.3527 | −0.0013 | −0.0028 | 0.0005 | 0.0000 | 0.0001 |
| −0.132 | 2.65×10¹⁸ | 0.7624 | −0.0028 | −0.0061 | 0.0010 | 0.0000 | 0.0001 |
| −0.112 | 5.71×10¹⁸ | 1.6426 | −0.0060 | −0.0132 | 0.0022 | 0.0001 | 0.0002 |
| −0.092 | 1.23×10¹⁹ | 3.5146 | −0.0128 | −0.0283 | 0.0048 | 0.0001 | 0.0005 |
| −0.072 | 2.61×10¹⁹ | 7.4105 | −0.0270 | −0.0598 | 0.0100 | 0.0003 | 0.0011 |
| −0.052 | 5.42×10¹⁹ | 15.1635 | −0.0555 | −0.1223 | 0.0202 | 0.0006 | 0.0022 |

Between those rows, the 1.0×10¹⁷ electrons per cm³ of a net doping of 10¹⁷ have this σ/τ, in the same unit:

```
    0.028843    -0.000105    -0.000233
   -0.000105     0.000039     0.000001
   -0.000233     0.000001     0.000004
```

Dividing by ne²/mₑ = 0.2818, also in that unit, gives 1/m in 1/mₑ:

```
    0.10235    -0.00037    -0.00083
   -0.00037     0.00014     0.00000
   -0.00083     0.00000     0.00001
```

Its principal masses are 9.8 along [1 0 0], over 30 along [1 2 0] and over 30 along [1 0 2]. The conductivity mass of grains side by side is their harmonic mean, 29.3 mₑ. The Fermi level lies 0.217 eV from the edge, inside the gap, where one parabolic band of free electrons would hold 5.64×10¹⁵ per cm³. The density-of-states mass is therefore (1.00×10¹⁷/5.64×10¹⁵)^(2/3) = 6.80 mₑ.

With four different tenths of the k-points left out of the fit, though never the two at the edges, the conductivity mass is 29.27, 29.27, 29.26 and 29.27. Its largest change, 0.0091 mₑ, is taken as the error from the sampling. BoltzTraP2's four fits and sums, for both carriers, took 39 s on 4 CPUs (Intel Xeon).

Hotter carriers reach further from the edge, where a band is no longer a parabola and other valleys begin:

| Carriers | T (K) | Lightest | Middle | Heaviest | Conductivity mass | Density-of-states mass |
| --- | --- | --- | --- | --- | --- | --- |
| holes | 300 | 2.99 | over 30 | over 30 | 8.96 | 4.79 |
| holes | 600 | 4.41 | over 30 | over 30 | 13.2 | 3.31 |
| holes | 900 | 6.43 | over 30 | over 30 | 19.3 | 2.74 |
| electrons | 300 | 9.77 | over 30 | over 30 | 29.3 | 6.80 |
| electrons | 600 | 17.0 | over 30 | over 30 | over 30 | 4.53 |
| electrons | 900 | 24.8 | over 30 | over 30 | over 30 | 3.45 |

#### The undoped crystal

A band holds carriers as N = 2(m kT/2πħ²)^(3/2) levels at its edge would, with m the density-of-states mass above. Heat then excites nᵢ = √(N_c N_v) exp(−E_g/2kT) of each kind. The gap is 2.852 eV, as these bands have it, and is kept at its value for atoms at rest.

| T (K) | N_c (per cm³) | N_v (per cm³) | E_g/2kT | nᵢ (per cm³) | Fermi level above the valence top (eV) |
| --- | --- | --- | --- | --- | --- |
| 300 | 4.45×10²⁰ | 2.63×10²⁰ | 55.17 | 3.76×10⁻⁴ | 1.419 |
| 600 | 6.85×10²⁰ | 4.27×10²⁰ | 27.58 | 5.67×10⁸ | 1.414 |
| 900 | 8.37×10²⁰ | 5.92×10²⁰ | 18.39 | 7.26×10¹² | 1.413 |

### Ordering F3-1

#### The bands

The cell, in Å, is the one relaxed in r²SCAN+rVV10, with 56 atoms. Tensors below are in its Cartesian frame, directions in square brackets are the nearest short multiples of its vectors, within 8°, and k-points are fractions of its reciprocal vectors.

```
    5.2619    -0.0081    -0.0018
   -1.5729     9.5684     0.0175
   -2.4670    -1.8240    14.5538
```

The density was found in r²SCAN+U without spin–orbit coupling, in VASP, with plane waves to 500 eV on a 5×3×2 mesh. rVV10, which serves the forces, is left out. U − J is 4 eV on Mn d, as fixed by matching half of HSE06's gap in this compound; 4 eV on Fe d, as fixed by matching half of HSE06's gap in this compound. The moments were started opposed, as in the lowest of the calculated orders that fit this cell, and the cell ended with 5.0 μB. That state is kept at every temperature. That parts the two spins' edges by 80 meV for holes and 661 meV for electrons. Once heat disorders the moments both spins would count alike, which can double a band's effective density of states and add up to (k/e) ln 2 to the size of its Seebeck coefficient.

VASP printed these iterations, with the energy, its change and the residuals:

```
       N       E                     dE             d eps       ncg     rms          rms(c)
DAV:   1     0.112894504527E+05    0.11289E+05   -0.19779E+05 34125   0.599E+03
DAV:   2     0.303233405179E+04   -0.82571E+04   -0.75509E+04 36300   0.163E+03
DAV:   3     0.649109392354E+02   -0.29674E+04   -0.27502E+04 37665   0.794E+02
DAV:   4    -0.630717084644E+03   -0.69563E+03   -0.66778E+03 37440   0.441E+02
DAV:   5    -0.758951997823E+03   -0.12823E+03   -0.12547E+03 38370   0.284E+02
DAV:   6    -0.787029219452E+03   -0.28077E+02   -0.27496E+02 38400   0.128E+02    0.762E+01
DAV:   7    -0.556395877252E+03    0.23063E+03   -0.26521E+02 36525   0.141E+02    0.610E+01
DAV:   8    -0.538809962131E+03    0.17586E+02   -0.20409E+02 37320   0.113E+02    0.507E+01
DAV:   9    -0.527371974537E+03    0.11438E+02   -0.98600E+01 37875   0.831E+01    0.343E+01
DAV:  10    -0.529173085425E+03   -0.18011E+01   -0.14380E+01 38085   0.399E+01    0.288E+01
DAV:  11    -0.532064487338E+03   -0.28914E+01   -0.44312E+00 38010   0.242E+01    0.233E+01
DAV:  12    -0.532863905831E+03   -0.79942E+00   -0.70361E+00 37110   0.444E+01    0.105E+01
DAV:  13    -0.533644167381E+03   -0.78026E+00   -0.24045E+00 38235   0.165E+01    0.550E+00
DAV:  14    -0.533631960340E+03    0.12207E-01   -0.63177E-01 37305   0.907E+00    0.225E+00
DAV:  15    -0.533672012279E+03   -0.40052E-01   -0.15388E-01 38325   0.552E+00    0.124E+00
DAV:  16    -0.533662248014E+03    0.97643E-02   -0.53228E-02 37350   0.315E+00    0.762E-01
DAV:  17    -0.533658362203E+03    0.38858E-02   -0.27887E-02 36840   0.230E+00    0.306E-01
DAV:  18    -0.533658156307E+03    0.20590E-03   -0.87785E-03 38355   0.891E-01    0.198E-01
DAV:  19    -0.533657854979E+03    0.30133E-03   -0.27928E-03 35220   0.633E-01    0.115E-01
DAV:  20    -0.533657294945E+03    0.56003E-03   -0.30174E-04 18465   0.399E-01    0.620E-02
DAV:  21    -0.533656841721E+03    0.45322E-03   -0.10155E-03 25320   0.381E-01    0.521E-02
DAV:  22    -0.533656331208E+03    0.51051E-03   -0.33293E-04 17070   0.393E-01    0.489E-02
DAV:  23    -0.533656115596E+03    0.21561E-03   -0.10168E-03 22005   0.395E-01    0.504E-02
DAV:  24    -0.533656218605E+03   -0.10301E-03   -0.12500E-03 26835   0.248E-01    0.327E-02
DAV:  25    -0.533656224158E+03   -0.55526E-05   -0.16251E-04 15480   0.153E-01    0.248E-02
DAV:  26    -0.533656257651E+03   -0.33493E-04   -0.54544E-05 14025   0.152E-01    0.109E-02
DAV:  27    -0.533656270679E+03   -0.13028E-04   -0.86898E-05 14220   0.105E-01    0.104E-02
DAV:  28    -0.533656295154E+03   -0.24475E-04   -0.65565E-05 13920   0.109E-01    0.695E-03
DAV:  29    -0.533656305071E+03   -0.99175E-05   -0.42978E-05 13920   0.766E-02
   1 F= -.53365631E+03 E0= -.53365631E+03  d E =-.217925E-29  mag=     4.9999
```

Transport needs the bands' slopes within a few kT of each edge, which a uniform mesh smooths over where a valley is narrow. So the levels were found on an 8×6×4 mesh. No band bends sharply enough near an edge to need a finer spacing there. The mesh has 100 distinct k-points. 48 valence and 10 conduction levels come within 1.2 eV of the edges, and BoltzTraP2 fitted each by a Fourier series that reaches 107 Å in real space. The density, the levels and the fit took 13136 s on 60 CPUs (Intel Xeon).

These are the levels in eV that VASP returned at those k-points, beginning with the nearest to either edge. V1 is the highest valence level and C1 the lowest conduction level.

| k | V3 | V2 | V1 | C1 | C2 | C3 |
| --- | --- | --- | --- | --- | --- | --- |
| (0.5, 0.5, 0) | −1.0574 | −0.9720 | −0.8979 | 2.1043 | 2.6022 | 2.7673 |
| (0.5, 0.5, 0.25) | −1.0575 | −0.9722 | −0.8981 | 2.1043 | 2.6023 | 2.7673 |
| (0.5, 0, 0.5) | −1.0599 | −0.9724 | −0.8924 | 2.1365 | 2.6037 | 2.7651 |
| (0.5, 0.5, 0.5) | −1.0576 | −0.9721 | −0.8981 | 2.1044 | 2.6026 | 2.7674 |
| (0.5, 0, 0.25) | −1.0601 | −0.9722 | −0.8926 | 2.1366 | 2.6036 | 2.7651 |
| (0.5, 0, 0) | −1.0605 | −0.9721 | −0.8931 | 2.1365 | 2.6034 | 2.7650 |
| (0.5, 0.167, 0.25) | −1.0592 | −0.9722 | −0.8938 | 2.1285 | 2.6033 | 2.7657 |
| (0.5, 0.167, 0.5) | −1.0592 | −0.9724 | −0.8938 | 2.1284 | 2.6034 | 2.7657 |
| (0.5, 0.167, 0) | −1.0596 | −0.9720 | −0.8942 | 2.1285 | 2.6031 | 2.7656 |
| (0.5, 0.167, −0.25) | −1.0596 | −0.9721 | −0.8942 | 2.1285 | 2.6033 | 2.7656 |
| (0.5, 0.333, 0.25) | −1.0578 | −0.9721 | −0.8964 | 2.1124 | 2.6027 | 2.7669 |
| (0.5, 0.333, 0.5) | −1.0580 | −0.9722 | −0.8966 | 2.1124 | 2.6029 | 2.7669 |
| (0.5, 0.333, 0) | −1.0580 | −0.9720 | −0.8967 | 2.1124 | 2.6025 | 2.7668 |
| (0.5, 0.333, −0.25) | −1.0583 | −0.9722 | −0.8968 | 2.1124 | 2.6026 | 2.7667 |
| (0.375, 0, −0.25) | −1.0571 | −0.9819 | −0.8982 | 2.1391 | 2.6134 | 2.7918 |
| (0.375, 0, 0) | −1.0573 | −0.9816 | −0.8985 | 2.1392 | 2.6133 | 2.7916 |
| (0.375, 0, 0.5) | −1.0574 | −0.9822 | −0.8985 | 2.1391 | 2.6135 | 2.7916 |
| (0.375, 0, 0.25) | −1.0577 | −0.9818 | −0.8989 | 2.1392 | 2.6134 | 2.7915 |
| (0.375, −0.167, 0) | −1.0561 | −0.9815 | −0.8991 | 2.1306 | 2.6125 | 2.7931 |
| (0.375, −0.167, −0.25) | −1.0562 | −0.9820 | −0.8992 | 2.1305 | 2.6127 | 2.7931 |
| (0.375, 0.167, −0.25) | −1.0574 | −0.9817 | −0.8997 | 2.1351 | 2.6132 | 2.7916 |
| (0.375, 0.167, 0.5) | −1.0575 | −0.9820 | −0.8998 | 2.1351 | 2.6132 | 2.7915 |
| (0.375, −0.167, 0.25) | −1.0565 | −0.9818 | −0.8998 | 2.1306 | 2.6126 | 2.7929 |
| (0.375, −0.167, 0.5) | −1.0565 | −0.9821 | −0.8998 | 2.1306 | 2.6127 | 2.7930 |
| (0.375, 0.167, 0) | −1.0578 | −0.9815 | −0.9001 | 2.1351 | 2.6131 | 2.7914 |
| (0.375, 0.167, 0.25) | −1.0579 | −0.9817 | −0.9002 | 2.1351 | 2.6132 | 2.7914 |
| (0.375, −0.333, 0) | −1.0555 | −0.9814 | −0.9015 | 2.1180 | 2.6115 | 2.7943 |
| (0.375, −0.333, 0.25) | −1.0555 | −0.9815 | −0.9017 | 2.1180 | 2.6117 | 2.7942 |
| (0.375, −0.333, −0.25) | −1.0558 | −0.9817 | −0.9018 | 2.1180 | 2.6116 | 2.7943 |
| (0.375, 0.5, 0) | −1.0561 | −0.9813 | −0.9031 | 2.1139 | 2.6112 | 2.7940 |
| (0.375, 0.5, 0.25) | −1.0558 | −0.9813 | −0.9031 | 2.1139 | 2.6114 | 2.7940 |
| (0.375, 0.5, 0.5) | −1.0559 | −0.9815 | −0.9034 | 2.1139 | 2.6115 | 2.7941 |
| (0.375, 0.5, −0.25) | −1.0563 | −0.9815 | −0.9034 | 2.1139 | 2.6113 | 2.7940 |
| (0.375, 0.333, 0.25) | −1.0568 | −0.9815 | −0.9022 | 2.1224 | 2.6122 | 2.7926 |
| (0.375, 0.333, 0.5) | −1.0566 | −0.9816 | −0.9022 | 2.1224 | 2.6123 | 2.7927 |
| (0.375, −0.333, 0.5) | −1.0559 | −0.9817 | −0.9022 | 2.1179 | 2.6118 | 2.7942 |
| (0.375, 0.333, −0.25) | −1.0569 | −0.9814 | −0.9023 | 2.1224 | 2.6122 | 2.7927 |
| (0.375, 0.333, 0) | −1.0572 | −0.9813 | −0.9024 | 2.1224 | 2.6121 | 2.7926 |
| (0.25, 0, 0) | −1.0513 | −1.0109 | −0.9133 | 2.1496 | 2.6307 | 2.8387 |
| (0.25, 0, −0.25) | −1.0515 | −1.0116 | −0.9135 | 2.1496 | 2.6306 | 2.8387 |
| (0.25, −0.167, 0) | −1.0510 | −1.0104 | −0.9135 | 2.1448 | 2.6289 | 2.8406 |
| (0.25, −0.167, −0.25) | −1.0513 | −1.0110 | −0.9140 | 2.1448 | 2.6288 | 2.8406 |
| (0.25, 0, 0.25) | −1.0516 | −1.0110 | −0.9141 | 2.1496 | 2.6305 | 2.8385 |
| (0.25, 0, 0.5) | −1.0517 | −1.0115 | −0.9142 | 2.1497 | 2.6304 | 2.8386 |
| (0.25, −0.167, 0.25) | −1.0510 | −1.0104 | −0.9142 | 2.1449 | 2.6288 | 2.8405 |
| (0.25, −0.167, 0.5) | −1.0513 | −1.0109 | −0.9148 | 2.1448 | 2.6286 | 2.8405 |
| (0.25, 0.167, −0.25) | −1.0525 | −1.0114 | −0.9150 | 2.1486 | 2.6315 | 2.8375 |
| (0.25, 0.167, 0) | −1.0525 | −1.0110 | −0.9151 | 2.1486 | 2.6317 | 2.8374 |
| (0.25, −0.333, 0) | −1.0517 | −1.0101 | −0.9153 | 2.1390 | 2.6280 | 2.8413 |
| (0.25, 0.167, 0.5) | −1.0527 | −1.0115 | −0.9154 | 2.1486 | 2.6313 | 2.8374 |
| (0.25, 0.167, 0.25) | −1.0528 | −1.0111 | −0.9156 | 2.1487 | 2.6315 | 2.8372 |
| (0.25, −0.333, 0.25) | −1.0516 | −1.0101 | −0.9157 | 2.1390 | 2.6279 | 2.8412 |
| (0.25, −0.333, −0.25) | −1.0521 | −1.0106 | −0.9161 | 2.1390 | 2.6279 | 2.8412 |
| (0.25, −0.333, 0.5) | −1.0518 | −1.0104 | −0.9164 | 2.1390 | 2.6278 | 2.8412 |
| (0.25, 0.333, 0) | −1.0534 | −1.0105 | −0.9170 | 2.1429 | 2.6308 | 2.8380 |
| (0.25, 0.333, 0.25) | −1.0534 | −1.0107 | −0.9170 | 2.1428 | 2.6307 | 2.8380 |
| (0.25, 0.333, 0.5) | −1.0531 | −1.0110 | −0.9171 | 2.1428 | 2.6305 | 2.8382 |
| (0.25, 0.333, −0.25) | −1.0532 | −1.0109 | −0.9171 | 2.1428 | 2.6306 | 2.8382 |
| (0.25, 0.5, 0) | −1.0531 | −1.0102 | −0.9171 | 2.1380 | 2.6289 | 2.8400 |
| (0.25, 0.5, 0.25) | −1.0528 | −1.0101 | −0.9172 | 2.1380 | 2.6288 | 2.8400 |
| (0.25, 0.5, −0.25) | −1.0530 | −1.0105 | −0.9176 | 2.1380 | 2.6288 | 2.8400 |
| (0.25, 0.5, 0.5) | −1.0527 | −1.0104 | −0.9177 | 2.1380 | 2.6287 | 2.8401 |
| (0.125, −0.167, 0) | −1.0668 | −1.0347 | −0.9296 | 2.1654 | 2.6356 | 2.8505 |
| (0.125, 0, 0) | −1.0668 | −1.0346 | −0.9297 | 2.1665 | 2.6368 | 2.8497 |
| (0.125, 0, −0.25) | −1.0668 | −1.0349 | −0.9298 | 2.1666 | 2.6366 | 2.8498 |
| (0.125, 0, 0.25) | −1.0666 | −1.0342 | −0.9299 | 2.1666 | 2.6368 | 2.8496 |
| (0.125, −0.167, 0.25) | −1.0667 | −1.0342 | −0.9299 | 2.1655 | 2.6356 | 2.8504 |
| (0.125, −0.167, −0.25) | −1.0670 | −1.0349 | −0.9300 | 2.1655 | 2.6354 | 2.8504 |
| (0.125, 0, 0.5) | −1.0668 | −1.0346 | −0.9302 | 2.1665 | 2.6365 | 2.8496 |
| (0.125, −0.167, 0.5) | −1.0667 | −1.0344 | −0.9303 | 2.1655 | 2.6354 | 2.8504 |
| (0.125, 0.167, 0) | −1.0674 | −1.0358 | −0.9311 | 2.1663 | 2.6391 | 2.8478 |
| (0.125, 0.167, −0.25) | −1.0676 | −1.0362 | −0.9311 | 2.1663 | 2.6389 | 2.8479 |
| (0.125, −0.333, 0) | −1.0676 | −1.0358 | −0.9311 | 2.1641 | 2.6368 | 2.8493 |
| (0.125, −0.333, 0.25) | −1.0675 | −1.0355 | −0.9312 | 2.1641 | 2.6368 | 2.8493 |
| (0.125, 0.167, 0.25) | −1.0673 | −1.0356 | −0.9314 | 2.1663 | 2.6391 | 2.8477 |
| (0.125, 0.167, 0.5) | −1.0675 | −1.0361 | −0.9314 | 2.1663 | 2.6389 | 2.8477 |
| (0.125, −0.333, −0.25) | −1.0678 | −1.0359 | −0.9316 | 2.1641 | 2.6366 | 2.8493 |
| (0.125, −0.333, 0.5) | −1.0677 | −1.0355 | −0.9317 | 2.1641 | 2.6366 | 2.8493 |
| (0.125, 0.333, 0.5) | −1.0685 | −1.0371 | −0.9326 | 2.1648 | 2.6400 | 2.8467 |
| (0.125, 0.333, −0.25) | −1.0685 | −1.0370 | −0.9326 | 2.1649 | 2.6401 | 2.8468 |
| (0.125, 0.5, 0.25) | −1.0684 | −1.0367 | −0.9326 | 2.1638 | 2.6392 | 2.8474 |
| (0.125, 0.333, 0) | −1.0682 | −1.0368 | −0.9327 | 2.1649 | 2.6404 | 2.8466 |
| (0.125, 0.333, 0.25) | −1.0682 | −1.0369 | −0.9327 | 2.1649 | 2.6403 | 2.8466 |
| (0.125, 0.5, 0) | −1.0685 | −1.0369 | −0.9327 | 2.1638 | 2.6391 | 2.8474 |
| (0.125, 0.5, 0.5) | −1.0685 | −1.0367 | −0.9328 | 2.1638 | 2.6389 | 2.8475 |
| (0.125, 0.5, −0.25) | −1.0688 | −1.0370 | −0.9330 | 2.1637 | 2.6388 | 2.8474 |
| (0, 0, 0.25) | −1.0937 | −1.0337 | −0.9365 | 2.1755 | 2.6354 | 2.8461 |
| (0, 0, 0) | −1.0938 | −1.0340 | −0.9366 | 2.1755 | 2.6354 | 2.8461 |
| (0, 0, 0.5) | −1.0938 | −1.0335 | −0.9366 | 2.1755 | 2.6354 | 2.8459 |
| (0, 0.167, 0.5) | −1.0944 | −1.0344 | −0.9372 | 2.1754 | 2.6368 | 2.8449 |
| (0, 0.167, −0.25) | −1.0945 | −1.0348 | −0.9372 | 2.1754 | 2.6368 | 2.8451 |
| (0, 0.167, 0) | −1.0945 | −1.0350 | −0.9373 | 2.1754 | 2.6367 | 2.8451 |
| (0, 0.167, 0.25) | −1.0944 | −1.0346 | −0.9373 | 2.1754 | 2.6368 | 2.8449 |
| (0, 0.333, −0.25) | −1.0960 | −1.0365 | −0.9385 | 2.1751 | 2.6395 | 2.8431 |
| (0, 0.333, 0.5) | −1.0960 | −1.0363 | −0.9386 | 2.1751 | 2.6395 | 2.8430 |
| (0, 0.333, 0) | −1.0960 | −1.0365 | −0.9387 | 2.1751 | 2.6394 | 2.8430 |
| (0, 0.333, 0.25) | −1.0960 | −1.0364 | −0.9387 | 2.1751 | 2.6395 | 2.8429 |
| (0, 0.5, 0.5) | −1.0970 | −1.0370 | −0.9392 | 2.1749 | 2.6408 | 2.8420 |
| (0, 0.5, 0.25) | −1.0969 | −1.0371 | −0.9393 | 2.1750 | 2.6408 | 2.8420 |
| (0, 0.5, 0) | −1.0969 | −1.0372 | −0.9395 | 2.1750 | 2.6407 | 2.8420 |

BoltzTraP2 returned −0.8924 eV for the valence band's top and 2.1043 eV for the conduction band's bottom. Their difference is a gap of 2.997 eV, against 1.303 eV in the run that relaxed the cell, which had rVV10 and other settings, and no Hubbard term. The gap is left as it is, with no hybrid's correction.

A series can swing between its points, so 40 further k-points beside the edges were calculated and kept out of the fit:

| k | V1 calculated | V1 fitted | C1 calculated | C1 fitted |
| --- | --- | --- | --- | --- |
| (−0.496, −0.012, −0.011) | −0.8931 | −0.8931 | 2.1365 | 2.1365 |
| (0.48, −0.009, 0.028) | −0.8932 | −0.8932 | 2.1366 | 2.1365 |
| (0.488, 0.032, −0.071) | −0.8931 | −0.8931 | 2.1363 | 2.1363 |
| (0.449, 0.059, 0.057) | −0.8942 | −0.8942 | 2.1364 | 2.1363 |
| (−0.496, −0.012, 0.239) | −0.8928 | −0.8926 | 2.1365 | 2.1366 |
| (0.48, −0.009, 0.278) | −0.8929 | −0.8928 | 2.1366 | 2.1366 |
| (0.488, 0.032, 0.179) | −0.8929 | −0.8929 | 2.1363 | 2.1363 |
| (0.449, 0.059, 0.307) | −0.8939 | −0.8939 | 2.1364 | 2.1364 |
| (−0.496, −0.012, 0.489) | −0.8924 | −0.8924 | 2.1365 | 2.1365 |
| (0.48, −0.009, −0.472) | −0.8925 | −0.8925 | 2.1365 | 2.1365 |
| (0.488, 0.032, 0.429) | −0.8925 | −0.8925 | 2.1363 | 2.1363 |
| (0.449, 0.059, −0.443) | −0.8935 | −0.8936 | 2.1363 | 2.1363 |
| (−0.496, 0.155, 0.239) | −0.8936 | −0.8936 | 2.1294 | 2.1294 |
| (0.48, 0.158, 0.278) | −0.8938 | −0.8939 | 2.1298 | 2.1298 |
| (0.488, 0.199, 0.179) | −0.8944 | −0.8945 | 2.1259 | 2.1259 |
| (0.449, 0.226, 0.307) | −0.8957 | −0.8958 | 2.1251 | 2.1251 |
| (−0.496, 0.155, 0.489) | −0.8936 | −0.8936 | 2.1294 | 2.1293 |
| (0.48, 0.158, −0.472) | −0.8938 | −0.8938 | 2.1297 | 2.1297 |
| (0.488, 0.199, 0.429) | −0.8943 | −0.8943 | 2.1259 | 2.1258 |
| (0.449, 0.226, −0.443) | −0.8958 | −0.8958 | 2.1251 | 2.1251 |
| (−0.496, 0.322, −0.011) | −0.8965 | −0.8965 | 2.1133 | 2.1134 |
| (0.48, 0.325, 0.028) | −0.8967 | −0.8967 | 2.1138 | 2.1138 |
| (0.488, 0.365, −0.071) | −0.8972 | −0.8973 | 2.1101 | 2.1101 |
| (0.449, 0.392, 0.057) | −0.8983 | −0.8983 | 2.1102 | 2.1102 |
| (−0.496, 0.322, 0.239) | −0.8962 | −0.8962 | 2.1134 | 2.1134 |
| (0.48, 0.325, 0.278) | −0.8965 | −0.8964 | 2.1138 | 2.1138 |
| (0.488, 0.365, 0.179) | −0.8970 | −0.8970 | 2.1101 | 2.1101 |
| (0.449, 0.392, 0.307) | −0.8983 | −0.8982 | 2.1102 | 2.1102 |
| (−0.496, 0.488, −0.011) | −0.8979 | −0.8979 | 2.1044 | 2.1043 |
| (0.48, 0.491, 0.028) | −0.8981 | −0.8980 | 2.1046 | 2.1046 |
| (0.488, −0.468, −0.071) | −0.8979 | −0.8979 | 2.1047 | 2.1047 |
| (0.449, −0.441, 0.057) | −0.8986 | −0.8985 | 2.1066 | 2.1066 |
| (−0.496, 0.488, 0.239) | −0.8981 | −0.8981 | 2.1044 | 2.1043 |
| (0.48, 0.491, 0.278) | −0.8981 | −0.8982 | 2.1046 | 2.1046 |
| (0.488, −0.468, 0.179) | −0.8980 | −0.8980 | 2.1047 | 2.1047 |
| (0.449, −0.441, 0.307) | −0.8987 | −0.8987 | 2.1065 | 2.1066 |
| (−0.496, 0.488, 0.489) | −0.8981 | −0.8981 | 2.1044 | 2.1044 |
| (0.48, 0.491, −0.472) | −0.8982 | −0.8982 | 2.1047 | 2.1047 |
| (0.488, −0.468, 0.429) | −0.8981 | −0.8981 | 2.1047 | 2.1047 |
| (0.449, −0.441, −0.443) | −0.8988 | −0.8988 | 2.1066 | 2.1066 |

Over all the bands, weighted by how near each level is to its edge, the root mean square miss is 0.1 meV. The series doesn't overshoot the calculated edges.

#### Valleys and band edges

A valley is a minimum of a band's distance from the gap. Minima with a barrier of under 15 meV between them count as one valley, which is placed at a point of symmetry if it holds one, and its depth is that of its lowest point. These lie within 0.3 eV of their edge. Copies are those that symmetry makes, less any that are joined in that way, and more copies or bands hold more carriers at the same energy. Each band here holds one electron to a cell, since the two spins are counted apart.

| Carriers | k | Depth (eV) | Copies | Bands |
| --- | --- | --- | --- | --- |
| holes | (0.5, 0, 0.5) | 0.000 | 1 | 1 |
| holes | (0.5, 0.5, 0) | 0.080 | 1 | 1 |
| holes | (0.5, 0.5, 0) | 0.159 | 1 | 1 |
| holes | (0, 0.5, 0) | 0.215 | 1 | 1 |
| holes | (0, 0, 0.5) | 0.254 | 1 | 1 |
| holes | (0, 0.5, 0.5) | 0.288 | 1 | 1 |
| holes | (0, 0, 0) | 0.296 | 1 | 1 |
| electrons | (0.5, 0.5, 0) | 0.000 | 1 | 1 |

The highest valence band is 0.05 eV wide among the calculated points, and the lowest conduction band 0.07 eV.

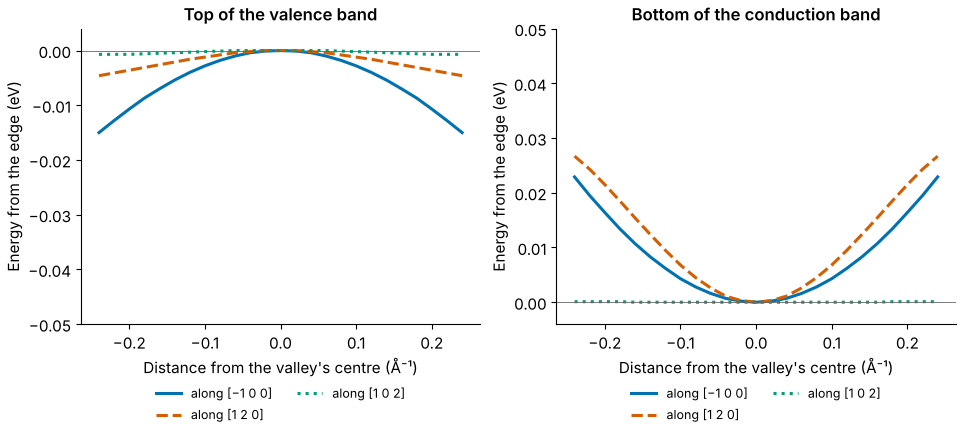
The interpolated bands of ordering F3-1 of Zr2Ti2Mn3Fe2Sn3F44 (F3) near each edge, in r²SCAN+U, along the three principal axes of that side's conductivity. Thick lines are the band at the edge, and thin ones any of the next three that come into view. The two panels have their own scales.

The band at the holes' edge, in eV from that edge, through k = (0.5, 0, 0.5):

| Distance (Å⁻¹) | Along [−1 0 0] | Along [1 2 0] | Along [1 0 2] |
| --- | --- | --- | --- |
| −0.24 | −0.0150 | −0.0046 | −0.0007 |
| −0.22 | −0.0128 | −0.0041 | −0.0007 |
| −0.20 | −0.0107 | −0.0036 | −0.0007 |
| −0.18 | −0.0087 | −0.0031 | −0.0006 |
| −0.16 | −0.0070 | −0.0026 | −0.0005 |
| −0.14 | −0.0054 | −0.0021 | −0.0004 |
| −0.12 | −0.0040 | −0.0016 | −0.0003 |
| −0.10 | −0.0028 | −0.0012 | −0.0002 |
| −0.08 | −0.0018 | −0.0008 | −0.0001 |
| −0.06 | −0.0010 | −0.0004 | 0.0000 |
| −0.04 | −0.0004 | −0.0002 | 0.0000 |
| −0.02 | −0.0001 | 0.0000 | 0.0000 |
| 0.00 | 0.0000 | 0.0000 | 0.0000 |
| 0.02 | −0.0001 | 0.0000 | 0.0000 |
| 0.04 | −0.0004 | −0.0002 | 0.0000 |
| 0.06 | −0.0010 | −0.0004 | 0.0000 |
| 0.08 | −0.0018 | −0.0008 | −0.0001 |
| 0.10 | −0.0028 | −0.0012 | −0.0002 |
| 0.12 | −0.0040 | −0.0016 | −0.0003 |
| 0.14 | −0.0054 | −0.0021 | −0.0004 |
| 0.16 | −0.0070 | −0.0026 | −0.0005 |
| 0.18 | −0.0087 | −0.0031 | −0.0006 |
| 0.20 | −0.0107 | −0.0036 | −0.0007 |
| 0.22 | −0.0128 | −0.0041 | −0.0007 |
| 0.24 | −0.0150 | −0.0046 | −0.0007 |

Its rise is its mean move away from the gap at ±0.04 Å⁻¹, and a parabola has m/mₑ = 3.81 eV Å² × k² over that rise. These masses are the fitted series' at this one point, and the next section's average over all the warm carriers.

| Along | Rise (meV) | Mass (mₑ) |
| --- | --- | --- |
| [−1 0 0] | 0.40 | 15 |
| [1 2 0] | 0.20 | flat |
| [1 0 2] | 0.00 | flat |

The band at the electrons' edge, in eV from that edge, through k = (0.5, 0.5, 0):

| Distance (Å⁻¹) | Along [−1 0 0] | Along [1 2 0] | Along [1 0 2] |
| --- | --- | --- | --- |
| −0.24 | 0.0229 | 0.0267 | 0.0001 |
| −0.22 | 0.0195 | 0.0243 | 0.0001 |
| −0.20 | 0.0164 | 0.0215 | 0.0001 |
| −0.18 | 0.0134 | 0.0185 | 0.0001 |
| −0.16 | 0.0107 | 0.0154 | 0.0000 |
| −0.14 | 0.0083 | 0.0124 | 0.0000 |
| −0.12 | 0.0062 | 0.0095 | 0.0000 |
| −0.10 | 0.0043 | 0.0068 | 0.0000 |
| −0.08 | 0.0028 | 0.0045 | 0.0000 |
| −0.06 | 0.0016 | 0.0026 | 0.0000 |
| −0.04 | 0.0007 | 0.0011 | 0.0000 |
| −0.02 | 0.0002 | 0.0003 | 0.0000 |
| 0.00 | 0.0000 | 0.0000 | 0.0000 |
| 0.02 | 0.0002 | 0.0003 | 0.0000 |
| 0.04 | 0.0007 | 0.0011 | 0.0000 |
| 0.06 | 0.0016 | 0.0026 | 0.0000 |
| 0.08 | 0.0028 | 0.0045 | 0.0000 |
| 0.10 | 0.0043 | 0.0068 | 0.0000 |
| 0.12 | 0.0062 | 0.0095 | 0.0000 |
| 0.14 | 0.0083 | 0.0124 | 0.0000 |
| 0.16 | 0.0107 | 0.0154 | 0.0000 |
| 0.18 | 0.0134 | 0.0185 | 0.0001 |
| 0.20 | 0.0164 | 0.0215 | 0.0001 |
| 0.22 | 0.0195 | 0.0243 | 0.0001 |
| 0.24 | 0.0229 | 0.0267 | 0.0001 |

Its rises and masses are found in the same way.

| Along | Rise (meV) | Mass (mₑ) |
| --- | --- | --- |
| [−1 0 0] | 0.70 | 8.7 |
| [1 2 0] | 1.10 | 5.5 |
| [1 0 2] | 0.00 | flat |

#### Effective masses

The mass that counts for conduction averages over every valley and band that the carriers occupy. With one time τ between collisions, σ = ne²τ/m, so the calculated σ/τ and n give the tensor 1/m without any knowledge of τ.

For holes at 300 K, BoltzTraP2 returned these densities and conductivities, with σ/τ in 10¹⁶ S/(m s):

| Fermi level into the band (eV) | Holes per cm³ | xx | xy | xz | yy | yz | zz |
| --- | --- | --- | --- | --- | --- | --- | --- |
| −0.280 | 1.33×10¹⁶ | 0.0012 | 0.0000 | 0.0000 | 0.0000 | 0.0000 | 0.0000 |
| −0.260 | 2.87×10¹⁶ | 0.0025 | 0.0000 | 0.0000 | 0.0001 | 0.0000 | 0.0000 |
| −0.240 | 6.23×10¹⁶ | 0.0054 | −0.0001 | 0.0000 | 0.0002 | 0.0000 | 0.0000 |
| −0.220 | 1.35×10¹⁷ | 0.0118 | −0.0001 | 0.0000 | 0.0004 | 0.0000 | 0.0000 |
| −0.200 | 2.93×10¹⁷ | 0.0256 | −0.0003 | 0.0000 | 0.0009 | 0.0000 | 0.0000 |
| −0.180 | 6.34×10¹⁷ | 0.0554 | −0.0006 | 0.0000 | 0.0020 | 0.0000 | 0.0001 |
| −0.160 | 1.37×10¹⁸ | 0.1201 | −0.0013 | 0.0000 | 0.0044 | 0.0001 | 0.0002 |
| −0.140 | 2.97×10¹⁸ | 0.2597 | −0.0027 | 0.0000 | 0.0095 | 0.0001 | 0.0005 |
| −0.120 | 6.43×10¹⁸ | 0.5603 | −0.0059 | −0.0001 | 0.0204 | 0.0003 | 0.0010 |
| −0.100 | 1.38×10¹⁹ | 1.2025 | −0.0126 | −0.0001 | 0.0435 | 0.0006 | 0.0022 |
| −0.080 | 2.96×10¹⁹ | 2.5513 | −0.0264 | −0.0003 | 0.0912 | 0.0014 | 0.0047 |
| −0.060 | 6.22×10¹⁹ | 5.2866 | −0.0535 | −0.0007 | 0.1846 | 0.0028 | 0.0096 |

Between those rows, the 1.0×10¹⁷ holes per cm³ of a net doping of 10¹⁷ have this σ/τ, in the same unit:

```
    0.008746    -0.000092    -0.000001
   -0.000092     0.000319     0.000005
   -0.000001     0.000005     0.000016
```

Dividing by ne²/mₑ = 0.2818, also in that unit, gives 1/m in 1/mₑ:

```
    0.03104    -0.00033     0.00000
   -0.00033     0.00113     0.00002
    0.00000     0.00002     0.00006
```

Its principal masses are over 30 along [1 0 0], over 30 along [1 2 0] and over 30 along [1 0 2]. The conductivity mass of grains side by side is their harmonic mean, 93.1 mₑ, which says only that the band is flat and its carriers are localised. The Fermi level lies 0.228 eV from the edge, inside the gap, where one parabolic band of free electrons would hold 3.74×10¹⁵ per cm³. The density-of-states mass is therefore (1.00×10¹⁷/3.74×10¹⁵)^(2/3) = 8.94 mₑ.

With four different tenths of the k-points left out of the fit, though never the two at the edges, the conductivity mass is 93.10, 93.10, 93.10 and 93.02. Its largest change, 0.062 mₑ, is taken as the error from the sampling.

For electrons at 300 K, BoltzTraP2 returned these densities and conductivities, with σ/τ in 10¹⁶ S/(m s):

| Fermi level into the band (eV) | Electrons per cm³ | xx | xy | xz | yy | yz | zz |
| --- | --- | --- | --- | --- | --- | --- | --- |
| −0.267 | 1.23×10¹⁶ | 0.0017 | 0.0000 | 0.0000 | 0.0011 | 0.0000 | 0.0000 |
| −0.247 | 2.67×10¹⁶ | 0.0037 | −0.0001 | 0.0000 | 0.0025 | 0.0000 | 0.0000 |
| −0.227 | 5.79×10¹⁶ | 0.0080 | −0.0002 | 0.0000 | 0.0053 | 0.0000 | 0.0000 |
| −0.207 | 1.25×10¹⁷ | 0.0173 | −0.0004 | 0.0000 | 0.0116 | 0.0000 | 0.0000 |
| −0.187 | 2.72×10¹⁷ | 0.0376 | −0.0008 | 0.0000 | 0.0251 | 0.0000 | 0.0000 |
| −0.167 | 5.89×10¹⁷ | 0.0814 | −0.0017 | 0.0000 | 0.0543 | 0.0001 | 0.0000 |
| −0.147 | 1.28×10¹⁸ | 0.1762 | −0.0037 | −0.0001 | 0.1174 | 0.0002 | 0.0000 |
| −0.127 | 2.76×10¹⁸ | 0.3809 | −0.0080 | −0.0001 | 0.2535 | 0.0005 | 0.0000 |
| −0.107 | 5.96×10¹⁸ | 0.8208 | −0.0172 | −0.0003 | 0.5445 | 0.0010 | 0.0000 |
| −0.087 | 1.28×10¹⁹ | 1.7563 | −0.0367 | −0.0007 | 1.1577 | 0.0021 | 0.0000 |
| −0.067 | 2.73×10¹⁹ | 3.7039 | −0.0767 | −0.0014 | 2.4086 | 0.0043 | 0.0001 |
| −0.047 | 5.70×10¹⁹ | 7.5837 | −0.1542 | −0.0028 | 4.7946 | 0.0086 | 0.0002 |

Between those rows, the 1.0×10¹⁷ electrons per cm³ of a net doping of 10¹⁷ have this σ/τ, in the same unit:

```
    0.013822    -0.000291    -0.000005
   -0.000291     0.009219     0.000016
   -0.000005     0.000016     0.000000
```

Dividing by ne²/mₑ = 0.2818, also in that unit, gives 1/m in 1/mₑ:

```
    0.04905    -0.00103    -0.00002
   -0.00103     0.03272     0.00006
   -0.00002     0.00006     0.00000
```

Its principal masses are 20 along [1 0 0], over 30 along [1 2 0] and over 30 along [1 0 2]. The conductivity mass of grains side by side is their harmonic mean, 36.7 mₑ, which says only that the band is flat and its carriers are localised. The Fermi level lies 0.213 eV from the edge, inside the gap, where one parabolic band of free electrons would hold 6.73×10¹⁵ per cm³. The density-of-states mass is therefore (1.00×10¹⁷/6.73×10¹⁵)^(2/3) = 6.04 mₑ.

With four different tenths of the k-points left out of the fit, though never the two at the edges, the conductivity mass is 36.71, 36.70, 36.69 and 36.69. Its largest change, 0.023 mₑ, is taken as the error from the sampling. BoltzTraP2's four fits and sums, for both carriers, took 51 s on 4 CPUs (Intel Xeon).

Hotter carriers reach further from the edge, where a band is no longer a parabola and other valleys begin:

| Carriers | T (K) | Lightest | Middle | Heaviest | Conductivity mass | Density-of-states mass |
| --- | --- | --- | --- | --- | --- | --- |
| holes | 300 | over 30 | over 30 | over 30 | over 30 | 8.94 |
| holes | 600 | over 30 | over 30 | over 30 | over 30 | 6.40 |
| holes | 900 | over 30 | over 30 | over 30 | over 30 | 5.51 |
| electrons | 300 | 20.4 | over 30 | over 30 | over 30 | 6.04 |
| electrons | 600 | over 30 | over 30 | over 30 | over 30 | 4.43 |
| electrons | 900 | over 30 | over 30 | over 30 | over 30 | 3.43 |

#### The undoped crystal

A band holds carriers as N = 2(m kT/2πħ²)^(3/2) levels at its edge would, with m the density-of-states mass above. Heat then excites nᵢ = √(N_c N_v) exp(−E_g/2kT) of each kind. The gap is 2.997 eV, as these bands have it, and is kept at its value for atoms at rest.

| T (K) | N_c (per cm³) | N_v (per cm³) | E_g/2kT | nᵢ (per cm³) | Fermi level above the valence top (eV) |
| --- | --- | --- | --- | --- | --- |
| 300 | 3.73×10²⁰ | 6.70×10²⁰ | 57.96 | 3.37×10⁻⁵ | 1.506 |
| 600 | 6.62×10²⁰ | 1.15×10²¹ | 28.98 | 2.26×10⁸ | 1.513 |
| 900 | 8.29×10²⁰ | 1.69×10²¹ | 19.32 | 4.82×10¹² | 1.526 |

#### Limits

A mass's error bar is its largest change when a tenth of the k-points is left out of the fit. That covers the sampling alone, and not the functional or the model. U − J is 4 eV on Mn d, as fixed by matching half of HSE06's gap in this compound; 4 eV on Fe d, as fixed by matching half of HSE06's gap in this compound. For F3-4: The moments were started parallel, which needn't be the lowest order, and the cell ended with 21.0 μB. That state is kept at every temperature. That parts the two spins' edges by 539 meV for holes and 726 meV for electrons. For F3-1: The moments were started opposed, as in the lowest of the calculated orders that fit this cell, and the cell ended with 5.0 μB. That state is kept at every temperature. That parts the two spins' edges by 80 meV for holes and 661 meV for electrons. So these orderings differ in spin order too, which may cause some of the differences between their values. Once heat disorders the moments both spins would count alike, which can double a band's effective density of states and add up to (k/e) ln 2 to the size of its Seebeck coefficient. Any open shell's filling is the one in which the run settled, and wasn't compared with others. No Boltzmann mobility is given. Moments that heat has disordered would scatter the carriers and change their bands, which this calculation leaves out. Whether the crystal can be doped is a question for its defects.

## Thermoelectric transport

The bands are VASP's, in r²SCAN, with a Hubbard U where the polymorph has one.

### Thermoelectric transport in Zr2Ti2Mn3Fe2Sn3F44 (F3)

State F3-4 stands for the polymorph. Values are also given for F3-1, which has no share of its own. The bands, and any rates of scattering, are those of the calculation of the carriers.

### Ordering F3-4

#### From the bands alone

The Seebeck coefficient S is the mean entropy that a carrier takes with it, over its charge. It depends on how the time between collisions changes with energy, and not on its size, so with few carriers, all of one kind, the bands nearly settle it. Rigid bands are filled to each doping. Two simple models show how much it hangs on the scattering: one time for all carriers, and a rate in proportion to the density of states, as sound waves give. σ/τ is the conductivity for each second of that one time. A mean S is tr(σS)/tr σ, in which each direction counts by its conductivity, so off-diagonal terms can put it outside the three entries shown. The second model's rate can turn the sign of S, which is that model's doing and no prediction. Where heat excites about as many carriers as the doping gives, electrons and holes cancel in S, which then hangs on the gap and on the ratio of their times.

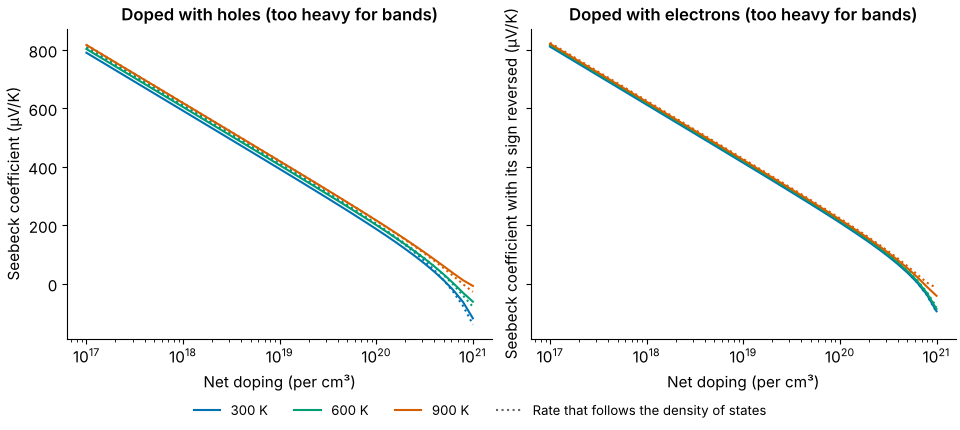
The Seebeck coefficient of ordering F3-4 of Zr2Ti2Mn3Fe2Sn3F44 (F3) from its bands alone, for grains side by side. Solid lines give every carrier the same time between collisions, and dotted ones a rate of scattering in proportion to the density of states. Where the carriers are too heavy for bands, the values are only formal.

With holes, which are too heavy for band transport, so that these are formal values, BoltzTraP2's sums give the following, with S in μV/K:

| T (K) | Net doping per cm³ | Fermi level into the band (eV) | S xx | S yy | S zz | Mean S | Mean S in the second model | σ/τ (S/(m s)) |
| --- | --- | --- | --- | --- | --- | --- | --- | --- |
| 300 | 10¹⁷ | −0.204 | +791 | +750 | +799 | +791 | +809 | 3.15×10¹⁴ |
| 300 | 3×10¹⁷ | −0.175 | +696 | +655 | +704 | +696 | +714 | 9.44×10¹⁴ |
| 300 | 10¹⁸ | −0.144 | +592 | +552 | +601 | +592 | +610 | 3.14×10¹⁵ |
| 300 | 3×10¹⁸ | −0.115 | +497 | +457 | +506 | +497 | +516 | 9.43×10¹⁵ |
| 300 | 10¹⁹ | −0.084 | +393 | +353 | +402 | +393 | +411 | 3.13×10¹⁶ |
| 300 | 3×10¹⁹ | −0.054 | +297 | +258 | +306 | +297 | +314 | 9.32×10¹⁶ |
| 300 | 10²⁰ | −0.018 | +187 | +152 | +199 | +187 | +203 | 3.01×10¹⁷ |
| 300 | 3×10²⁰ | +0.028 | +75 | +57 | +98 | +75 | +85 | 7.85×10¹⁷ |
| 300 | 10²¹ | +0.137 | −118 | −63 | +4 | −118 | −139 | 5.45×10¹⁷ |
| 600 | 10¹⁷ | −0.432 | +803 | +795 | +846 | +803 | +809 | 2.13×10¹⁴ |
| 600 | 3×10¹⁷ | −0.375 | +709 | +700 | +752 | +709 | +714 | 6.40×10¹⁴ |
| 600 | 10¹⁸ | −0.313 | +605 | +597 | +648 | +605 | +611 | 2.13×10¹⁵ |
| 600 | 3×10¹⁸ | −0.256 | +510 | +502 | +553 | +510 | +516 | 6.39×10¹⁵ |
| 600 | 10¹⁹ | −0.193 | +406 | +399 | +450 | +406 | +411 | 2.12×10¹⁶ |
| 600 | 3×10¹⁹ | −0.135 | +310 | +303 | +355 | +310 | +315 | 6.27×10¹⁶ |
| 600 | 10²⁰ | −0.067 | +201 | +198 | +251 | +201 | +206 | 1.98×10¹⁷ |
| 600 | 3×10²⁰ | +0.006 | +92 | +102 | +158 | +92 | +93 | 4.92×10¹⁷ |
| 600 | 10²¹ | +0.142 | −61 | +40 | +93 | −61 | −78 | 5.09×10¹⁷ |
| 900 | 10¹⁷ | −0.674 | +817 | +846 | +905 | +817 | +817 | 1.46×10¹⁴ |
| 900 | 3×10¹⁷ | −0.588 | +722 | +752 | +811 | +723 | +723 | 4.39×10¹⁴ |
| 900 | 10¹⁸ | −0.495 | +619 | +650 | +709 | +619 | +619 | 1.46×10¹⁵ |
| 900 | 3×10¹⁸ | −0.410 | +524 | +556 | +614 | +524 | +524 | 4.38×10¹⁵ |
| 900 | 10¹⁹ | −0.316 | +420 | +453 | +511 | +420 | +420 | 1.45×10¹⁶ |
| 900 | 3×10¹⁹ | −0.229 | +324 | +360 | +418 | +324 | +324 | 4.29×10¹⁶ |
| 900 | 10²⁰ | −0.130 | +217 | +259 | +316 | +217 | +216 | 1.35×10¹⁷ |
| 900 | 3×10²⁰ | −0.028 | +113 | +175 | +230 | +113 | +109 | 3.37×10¹⁷ |
| 900 | 10²¹ | +0.130 | −8 | +164 | +175 | −7 | −27 | 4.88×10¹⁷ |

With four different tenths of the k-points left out of the fit, the mean S at 300 K and 10¹⁹ holes per cm³ is +393.1, +393.1, +393.1 and +393.1.

With electrons, which are too heavy for band transport, so that these are formal values, BoltzTraP2's sums give the following, with S in μV/K:

| T (K) | Net doping per cm³ | Fermi level into the band (eV) | S xx | S yy | S zz | Mean S | Mean S in the second model | σ/τ (S/(m s)) |
| --- | --- | --- | --- | --- | --- | --- | --- | --- |
| 300 | 10¹⁷ | −0.217 | −812 | −817 | −791 | −812 | −819 | 9.63×10¹³ |
| 300 | 3×10¹⁷ | −0.189 | −717 | −722 | −697 | −717 | −724 | 2.89×10¹⁴ |
| 300 | 10¹⁸ | −0.158 | −613 | −619 | −593 | −613 | −621 | 9.62×10¹⁴ |
| 300 | 3×10¹⁸ | −0.129 | −518 | −524 | −498 | −518 | −526 | 2.88×10¹⁵ |
| 300 | 10¹⁹ | −0.098 | −414 | −420 | −395 | −414 | −422 | 9.58×10¹⁵ |
| 300 | 3×10¹⁹ | −0.069 | −318 | −326 | −300 | −318 | −325 | 2.84×10¹⁶ |
| 300 | 10²⁰ | −0.035 | −210 | −225 | −196 | −210 | −216 | 9.07×10¹⁶ |
| 300 | 3×10²⁰ | +0.002 | −100 | −138 | −106 | −100 | −104 | 2.34×10¹⁷ |
| 300 | 10²¹ | +0.077 | +94 | +22 | +23 | +94 | +96 | 2.44×10¹⁷ |
| 600 | 10¹⁷ | −0.457 | −816 | −839 | −825 | −816 | −819 | 5.54×10¹³ |
| 600 | 3×10¹⁷ | −0.400 | −722 | −745 | −730 | −722 | −724 | 1.66×10¹⁴ |
| 600 | 10¹⁸ | −0.338 | −618 | −642 | −626 | −618 | −621 | 5.53×10¹⁴ |
| 600 | 3×10¹⁸ | −0.281 | −523 | −547 | −532 | −523 | −526 | 1.66×10¹⁵ |
| 600 | 10¹⁹ | −0.218 | −419 | −443 | −428 | −419 | −422 | 5.50×10¹⁵ |
| 600 | 3×10¹⁹ | −0.160 | −323 | −348 | −333 | −323 | −326 | 1.63×10¹⁶ |
| 600 | 10²⁰ | −0.094 | −214 | −241 | −227 | −215 | −217 | 5.14×10¹⁶ |
| 600 | 3×10²⁰ | −0.026 | −105 | −136 | −124 | −105 | −107 | 1.30×10¹⁷ |
| 600 | 10²¹ | +0.099 | +86 | +44 | +42 | +86 | +79 | 1.42×10¹⁷ |
| 900 | 10¹⁷ | −0.701 | −821 | −851 | −837 | −821 | −825 | 3.79×10¹³ |
| 900 | 3×10¹⁷ | −0.615 | −726 | −757 | −769 | −726 | −730 | 1.14×10¹⁴ |
| 900 | 10¹⁸ | −0.522 | −623 | −653 | −665 | −623 | −627 | 3.79×10¹⁴ |
| 900 | 3×10¹⁸ | −0.437 | −528 | −558 | −570 | −528 | −532 | 1.13×10¹⁵ |
| 900 | 10¹⁹ | −0.343 | −424 | −454 | −467 | −424 | −428 | 3.76×10¹⁵ |
| 900 | 3×10¹⁹ | −0.256 | −328 | −359 | −372 | −328 | −332 | 1.11×10¹⁶ |
| 900 | 10²⁰ | −0.158 | −220 | −252 | −269 | −220 | −224 | 3.51×10¹⁶ |
| 900 | 3×10²⁰ | −0.058 | −112 | −150 | −178 | −112 | −118 | 8.87×10¹⁶ |
| 900 | 10²¹ | +0.119 | +41 | −52 | −196 | +41 | +14 | 1.10×10¹⁷ |

With four different tenths of the k-points left out of the fit, the mean S at 300 K and 10¹⁹ electrons per cm³ is −414.1, −414.1, −414.1 and −414.1.

### Ordering F3-1

#### From the bands alone

The Seebeck coefficient S is the mean entropy that a carrier takes with it, over its charge. It depends on how the time between collisions changes with energy, and not on its size, so with few carriers, all of one kind, the bands nearly settle it. Rigid bands are filled to each doping. Two simple models show how much it hangs on the scattering: one time for all carriers, and a rate in proportion to the density of states, as sound waves give. σ/τ is the conductivity for each second of that one time. A mean S is tr(σS)/tr σ, in which each direction counts by its conductivity, so off-diagonal terms can put it outside the three entries shown. The second model's rate can turn the sign of S, which is that model's doing and no prediction. Where heat excites about as many carriers as the doping gives, electrons and holes cancel in S, which then hangs on the gap and on the ratio of their times.

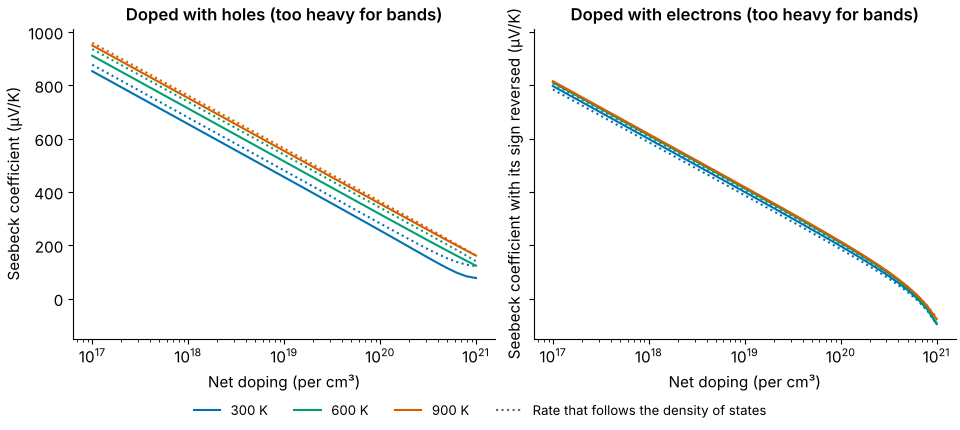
The Seebeck coefficient of ordering F3-1 of Zr2Ti2Mn3Fe2Sn3F44 (F3) from its bands alone, for grains side by side. Solid lines give every carrier the same time between collisions, and dotted ones a rate of scattering in proportion to the density of states. Where the carriers are too heavy for bands, the values are only formal.

With holes, which are too heavy for band transport, so that these are formal values, BoltzTraP2's sums give the following, with S in μV/K:

| T (K) | Net doping per cm³ | Fermi level into the band (eV) | S xx | S yy | S zz | Mean S | Mean S in the second model | σ/τ (S/(m s)) |
| --- | --- | --- | --- | --- | --- | --- | --- | --- |
| 300 | 10¹⁷ | −0.228 | +855 | +799 | +818 | +853 | +877 | 3.03×10¹³ |
| 300 | 3×10¹⁷ | −0.199 | +760 | +705 | +724 | +758 | +783 | 9.08×10¹³ |
| 300 | 10¹⁸ | −0.168 | +656 | +601 | +620 | +654 | +679 | 3.03×10¹⁴ |
| 300 | 3×10¹⁸ | −0.140 | +562 | +506 | +525 | +560 | +584 | 9.07×10¹⁴ |
| 300 | 10¹⁹ | −0.108 | +458 | +402 | +421 | +456 | +480 | 3.01×10¹⁵ |
| 300 | 3×10¹⁹ | −0.080 | +363 | +307 | +326 | +361 | +386 | 8.95×10¹⁵ |
| 300 | 10²⁰ | −0.047 | +258 | +200 | +219 | +255 | +282 | 2.88×10¹⁶ |
| 300 | 3×10²⁰ | −0.013 | +160 | +95 | +115 | +158 | +189 | 7.72×10¹⁶ |
| 300 | 10²¹ | +0.041 | +79 | −40 | −7 | +77 | +121 | 1.73×10¹⁷ |
| 600 | 10¹⁷ | −0.483 | +911 | +890 | +890 | +911 | +936 | 1.97×10¹³ |
| 600 | 3×10¹⁷ | −0.427 | +817 | +795 | +796 | +816 | +841 | 5.92×10¹³ |
| 600 | 10¹⁸ | −0.364 | +713 | +691 | +693 | +713 | +738 | 1.97×10¹⁴ |
| 600 | 3×10¹⁸ | −0.307 | +619 | +597 | +600 | +618 | +643 | 5.91×10¹⁴ |
| 600 | 10¹⁹ | −0.245 | +515 | +493 | +497 | +514 | +539 | 1.97×10¹⁵ |
| 600 | 3×10¹⁹ | −0.188 | +420 | +400 | +403 | +420 | +445 | 5.87×10¹⁵ |
| 600 | 10²⁰ | −0.124 | +317 | +298 | +301 | +316 | +341 | 1.92×10¹⁶ |
| 600 | 3×10²⁰ | −0.061 | +223 | +213 | +212 | +223 | +246 | 5.46×10¹⁶ |
| 600 | 10²¹ | +0.022 | +122 | +166 | +147 | +123 | +140 | 1.55×10¹⁷ |
| 900 | 10¹⁷ | −0.755 | +948 | +993 | +1019 | +949 | +960 | 1.49×10¹³ |
| 900 | 3×10¹⁷ | −0.670 | +854 | +901 | +946 | +855 | +865 | 4.46×10¹³ |
| 900 | 10¹⁸ | −0.576 | +750 | +799 | +858 | +752 | +761 | 1.49×10¹⁴ |
| 900 | 3×10¹⁸ | −0.491 | +656 | +705 | +768 | +657 | +667 | 4.46×10¹⁴ |
| 900 | 10¹⁹ | −0.398 | +552 | +602 | +666 | +554 | +563 | 1.48×10¹⁵ |
| 900 | 3×10¹⁹ | −0.312 | +458 | +508 | +573 | +459 | +468 | 4.44×10¹⁵ |
| 900 | 10²⁰ | −0.217 | +354 | +408 | +474 | +356 | +364 | 1.46×10¹⁶ |
| 900 | 3×10²⁰ | −0.127 | +260 | +322 | +393 | +262 | +269 | 4.22×10¹⁶ |
| 900 | 10²¹ | −0.015 | +158 | +248 | +334 | +161 | +161 | 1.25×10¹⁷ |

With four different tenths of the k-points left out of the fit, the mean S at 300 K and 10¹⁹ holes per cm³ is +455.7, +455.7, +455.7 and +455.6.

With electrons, which are too heavy for band transport, so that these are formal values, BoltzTraP2's sums give the following, with S in μV/K:

| T (K) | Net doping per cm³ | Fermi level into the band (eV) | S xx | S yy | S zz | Mean S | Mean S in the second model | σ/τ (S/(m s)) |
| --- | --- | --- | --- | --- | --- | --- | --- | --- |
| 300 | 10¹⁷ | −0.213 | −815 | −770 | −811 | −797 | −785 | 7.68×10¹³ |
| 300 | 3×10¹⁷ | −0.184 | −720 | −675 | −716 | −702 | −690 | 2.30×10¹⁴ |
| 300 | 10¹⁸ | −0.153 | −617 | −571 | −612 | −599 | −586 | 7.67×10¹⁴ |
| 300 | 3×10¹⁸ | −0.125 | −522 | −477 | −517 | −504 | −491 | 2.30×10¹⁵ |
| 300 | 10¹⁹ | −0.093 | −418 | −372 | −413 | −400 | −387 | 7.60×10¹⁵ |
| 300 | 3×10¹⁹ | −0.064 | −322 | −276 | −318 | −304 | −292 | 2.23×10¹⁶ |
| 300 | 10²⁰ | −0.031 | −215 | −167 | −212 | −197 | −185 | 6.90×10¹⁶ |
| 300 | 3×10²⁰ | +0.004 | −108 | −55 | −106 | −90 | −81 | 1.64×10¹⁷ |
| 300 | 10²¹ | +0.071 | +83 | +154 | +79 | +96 | +97 | 1.59×10¹⁷ |
| 600 | 10¹⁷ | −0.455 | −820 | −792 | −819 | −811 | −805 | 3.79×10¹³ |
| 600 | 3×10¹⁷ | −0.398 | −725 | −697 | −725 | −716 | −711 | 1.14×10¹⁴ |
| 600 | 10¹⁸ | −0.336 | −621 | −593 | −621 | −612 | −607 | 3.78×10¹⁴ |
| 600 | 3×10¹⁸ | −0.279 | −527 | −498 | −527 | −517 | −512 | 1.13×10¹⁵ |
| 600 | 10¹⁹ | −0.216 | −423 | −394 | −423 | −413 | −408 | 3.75×10¹⁵ |
| 600 | 3×10¹⁹ | −0.159 | −327 | −298 | −327 | −317 | −312 | 1.11×10¹⁶ |
| 600 | 10²⁰ | −0.093 | −218 | −189 | −219 | −209 | −204 | 3.46×10¹⁶ |
| 600 | 3×10²⁰ | −0.026 | −110 | −79 | −111 | −100 | −96 | 8.50×10¹⁶ |
| 600 | 10²¹ | +0.096 | +84 | +120 | +70 | +92 | +93 | 8.89×10¹⁶ |
| 900 | 10¹⁷ | −0.700 | −822 | −801 | −833 | −815 | −813 | 2.48×10¹³ |
| 900 | 3×10¹⁷ | −0.615 | −727 | −706 | −738 | −721 | −718 | 7.45×10¹³ |
| 900 | 10¹⁸ | −0.521 | −623 | −602 | −634 | −617 | −614 | 2.48×10¹⁴ |
| 900 | 3×10¹⁸ | −0.436 | −529 | −507 | −557 | −522 | −520 | 7.43×10¹⁴ |
| 900 | 10¹⁹ | −0.342 | −424 | −403 | −453 | −418 | −415 | 2.46×10¹⁵ |
| 900 | 3×10¹⁹ | −0.256 | −329 | −307 | −358 | −322 | −320 | 7.27×10¹⁵ |
| 900 | 10²⁰ | −0.158 | −220 | −199 | −253 | −214 | −212 | 2.28×10¹⁶ |
| 900 | 3×10²⁰ | −0.059 | −112 | −89 | −158 | −105 | −103 | 5.66×10¹⁶ |
| 900 | 10²¹ | +0.119 | +68 | +106 | −186 | +77 | +72 | 6.30×10¹⁶ |

With four different tenths of the k-points left out of the fit, the mean S at 300 K and 10¹⁹ electrons per cm³ is −399.7, −399.7, −399.7 and −399.6.

#### Limits

The error bar on a Seebeck coefficient from the bands alone is its largest change when a tenth of the k-points is left out of the fit. That covers the sampling alone, and not the functional or the model. U − J is 4 eV on Mn d, as fixed by matching half of HSE06's gap in this compound; 4 eV on Fe d, as fixed by matching half of HSE06's gap in this compound. For F3-4: The moments were started parallel, which needn't be the lowest order, and the cell ended with 21.0 μB. That state is kept at every temperature. That parts the two spins' edges by 539 meV for holes and 726 meV for electrons. For F3-1: The moments were started opposed, as in the lowest of the calculated orders that fit this cell, and the cell ended with 5.0 μB. That state is kept at every temperature. That parts the two spins' edges by 80 meV for holes and 661 meV for electrons. So these orderings differ in spin order too, which may cause some of the differences between their values. Once heat disorders the moments both spins would count alike, which can double a band's effective density of states and add up to (k/e) ln 2 to the size of its Seebeck coefficient. Any open shell's filling is the one in which the run settled, and wasn't compared with others. No power factor is given. Moments that heat has disordered would scatter the carriers and change their bands, which this calculation leaves out. The holes are so heavy that they may hop, and the Seebeck coefficient of a band then doesn't apply. The electrons are so heavy that they may hop, and the Seebeck coefficient of a band then doesn't apply. The bands are taken as rigid, and as they are at 0 K. Whether the crystal can be doped so far, or survives these temperatures, isn't decided here.
